# Simulated properties of Cs2KZn6H12Au3N6O30, polymorph S16

The nominal charges in Cs2KZn6H12Au3N6O30 are Cs +1, K +1, Zn +2, H +1, Au +1, N +5 and O -2. A structure search gave the polymorphs and their orderings their names. “The learned potential” is the interatomic potential of that search. Our DFT code, like VASP, is a plane-wave DFT code. These logs supplement a report on the compound, whose other calculations supply the inputs that aren't derived here.

S16, an ordered state, as relaxed in r²SCAN+rVV10 with no U, in fractional coordinates:
P1; a 8.285, b 9.060, c 11.402, α 75.9, β 85.5, γ 63.7
Cs 0.576 0.597 0.349
Cs 0.357 0.196 0.601
K 0.908 0.876 0.497
Zn 0.115 0.406 0.176
Zn 0.350 0.071 0.011
Zn 0.458 0.321 0.061
Zn 0.803 0.426 0.033
Zn 0.151 0.520 0.879
Zn 0.493 0.771 0.854
H 0.697 0.718 0.666
H 0.999 0.852 0.796
H 0.193 0.945 0.205
H 0.637 0.943 0.148
H 0.201 0.027 0.849
H 0.699 0.283 0.899
H 0.930 0.267 0.241
H 0.778 0.778 0.758
H 0.959 0.396 0.843
H 0.464 0.262 0.849
H 0.584 0.702 0.062
H 0.358 0.105 0.227
Au 0.945 0.084 0.052
Au 0.797 0.840 0.967
Au 0.203 0.728 0.083
N 0.897 0.483 0.581
N 0.115 0.551 0.359
N 0.356 0.622 0.705
N 0.804 0.154 0.725
N 0.218 0.993 0.418
N 0.633 0.193 0.296
O 0.207 0.938 0.119
O 0.960 0.764 0.829
O 0.325 0.996 0.868
O 0.602 0.900 0.089
O 0.896 0.383 0.197
O 0.699 0.276 0.987
O 0.959 0.086 0.772
O 0.439 0.664 0.621
O 0.681 0.054 0.270
O 0.165 0.994 0.522
O 0.776 0.634 0.547
O 0.974 0.649 0.300
O 0.117 0.994 0.338
O 0.657 0.203 0.399
O 0.926 0.380 0.518
O 0.171 0.584 0.442
O 0.251 0.560 0.695
O 0.765 0.095 0.650
O 0.371 0.640 0.812
O 0.212 0.406 0.333
O 0.368 0.991 0.388
O 0.682 0.285 0.755
O 0.987 0.442 0.676
O 0.559 0.331 0.215
O 0.376 0.281 0.911
O 0.580 0.630 0.014
O 0.987 0.412 0.918
O 0.664 0.789 0.726
O 0.316 0.186 0.149
O 0.214 0.520 0.047
Cs has 10 or 11 O at 3.07–3.58 Å; K has 8 O at 2.76–3.26 Å (uncounted ones from 3.34); Zn has 4 or 5 O at 1.91–2.20 Å; H has 1 O at 0.97–1.00 Å; Au has 2 O at 1.99–2.06 Å; N has 3 O at 1.21–1.30 Å.
By those neighbours, the Cs polyhedra share corners and edges with one another and form sheets; no two K share an anion; the Zn polyhedra share corners and edges with one another and form sheets; the H polyhedra share corners with one another and form isolated groups; the Au polyhedra share corners with one another and form isolated groups; no two N share an anion. All the bonds between cations and anions together form a three-dimensional network.

A calculation below may use another cell or other axes, or relax the structure again.

## Charges and bonding of Cs2KZn6H12Au3N6O30 in polymorph S16

It is one ordered structure, in space group P1.

Bader's analysis divides space at the surfaces across which the electron density has no gradient, so that each nucleus has a basin. The basins were found in the density of all electrons, rebuilt from the projector-augmented waves, with the weights of Yu and Trinkle in critic2. The smooth valence density was then added up in them, since a grid can't resolve the cusps at the nuclei.

The cell has 60 atoms, and these vectors in Å, which fix the axes x, y and z and all fractional coordinates: a₁ = (8.2849, 0.0067, 0.0019); a₂ = (4.0145, 8.1223, 0.0112); a₃ = (0.8821, 2.6450, 11.0553). The density is that of r²SCAN+rVV10 in VASP at 600 eV, on a 3×2×2 mesh of k-points, and is tabulated on a grid of 144×160×192 points.

```
       N       E                     dE             d eps       ncg     rms          rms(c)
DAV:   1    -0.584971408537E+03   -0.58497E+03   -0.84719E+00  6008   0.189E+01    0.405E+00
DAV:   2    -0.584918604910E+03    0.52804E-01   -0.92822E-01  6816   0.106E+01    0.500E+00
DAV:   3    -0.584926861858E+03   -0.82569E-02   -0.12303E-01  6888   0.217E+00    0.469E+00
DAV:   4    -0.584946514211E+03   -0.19652E-01   -0.72542E-02  6952   0.472E+00    0.322E+00
DAV:   5    -0.584923234030E+03    0.23280E-01   -0.56286E-02  6984   0.406E+00    0.185E+00
DAV:   6    -0.584917961132E+03    0.52729E-02   -0.31272E-02  7064   0.141E+00    0.151E+00
DAV:   7    -0.584915958932E+03    0.20022E-02   -0.61619E-03  7240   0.948E-01    0.126E+00
DAV:   8    -0.584913222903E+03    0.27360E-02   -0.31089E-03  7576   0.620E-01    0.876E-01
DAV:   9    -0.584911442139E+03    0.17808E-02   -0.46012E-03  7304   0.914E-01    0.469E-01
DAV:  10    -0.584911194483E+03    0.24766E-03   -0.11450E-03  7560   0.286E-01    0.343E-01
DAV:  11    -0.584911013049E+03    0.18143E-03   -0.42152E-04  6824   0.208E-01    0.202E-01
DAV:  12    -0.584910901209E+03    0.11184E-03   -0.30619E-04  6592   0.221E-01    0.961E-02
DAV:  13    -0.584910889631E+03    0.11578E-04   -0.13437E-04  5112   0.104E-01
   1 F= -.58491089E+03 E0= -.58491089E+03  d E =-.213891E-13
```

This is critic2's table, with the atoms in order of atomic number. Volumes are in bohr³, each of 0.14818 Å³. The last column has the valence electrons in each basin, and the columns cp, ncp and mult, which label the sites, aren't used. Nor are Pop and Lap, the sums of the whole density and its Laplacian, which the cusps spoil.

```
* Integrated atomic properties
# Integrable properties 1 to 4
# Id   cp   ncp   Name  Z   mult     Volume            Pop             Lap          electrons
  1    1    1      H    1   --   9.61822418E+00  3.28780503E-01  2.28426025E-02  3.26630552E-01
  2    2    2      H    1   --   1.45413517E+01  3.67416824E-01 -1.10823230E-01  3.65056849E-01
  3    3    3      H    1   --   9.57262160E+00  3.28355666E-01  3.88832074E-02  3.26093174E-01
  4    4    4      H    1   --   1.50036403E+01  3.74364665E-01  6.73609994E-02  3.72040901E-01
  5    5    5      H    1   --   1.43404354E+01  3.66764279E-01  1.21448323E-02  3.64334143E-01
  6    6    6      H    1   --   8.94837465E+00  3.27496945E-01 -1.18986230E-01  3.25225744E-01
  7    7    7      H    1   --   1.63242628E+01  3.78814039E-01 -5.49747845E-02  3.76395377E-01
  8    8    8      H    1   --   9.69290037E+00  3.35020865E-01 -1.71161475E-01  3.32850776E-01
  9    9    9      H    1   --   1.43352543E+01  3.60997133E-01  3.36566925E-02  3.58561424E-01
  10   10   10     H    1   --   1.54541773E+01  3.83743347E-01 -4.47907474E-04  3.81324758E-01
  11   11   11     H    1   --   1.32222391E+01  3.83886063E-01 -3.10887120E-01  3.81550624E-01
  12   12   12     H    1   --   1.04411034E+01  3.41373189E-01  1.02027735E-01  3.38942158E-01
  13   13   13     N    7   --   3.73974159E+01  6.03060715E+00 -2.94169980E-02  4.04020745E+00
  14   14   14     N    7   --   3.60968871E+01  6.05472326E+00 -6.77844354E-02  4.04801907E+00
  15   15   15     N    7   --   3.89998556E+01  6.02245329E+00  8.71683389E-02  4.02740328E+00
  16   16   16     N    7   --   3.74761666E+01  6.02702101E+00 -2.74607042E-02  4.02820520E+00
  17   17   17     N    7   --   4.11795044E+01  6.05643243E+00  1.05884227E-01  4.05144061E+00
  18   18   18     N    7   --   3.85910634E+01  6.06671653E+00 -8.97158512E-02  4.04055825E+00
  19   19   19     O    8   --   8.60282861E+01  9.15045023E+00 -2.72980018E+00  7.12928697E+00
  20   20   20     O    8   --   9.40284847E+01  9.16800904E+00  1.49244576E-01  7.17139902E+00
  21   21   21     O    8   --   1.11520414E+02  9.27111109E+00  4.04002949E-02  7.27813386E+00
  22   22   22     O    8   --   1.03547820E+02  9.18281278E+00 -4.14344929E-01  7.17551240E+00
  23   23   23     O    8   --   1.10790963E+02  9.26840049E+00 -9.81959585E-01  7.25371695E+00
  24   24   24     O    8   --   8.88075408E+01  9.18274962E+00  1.45707623E+00  7.20394352E+00
  25   25   25     O    8   --   1.05303865E+02  8.62490254E+00 -2.77302571E+00  6.60723996E+00
  26   26   26     O    8   --   1.09623588E+02  8.49890946E+00 -7.26152369E-01  6.50266421E+00
  27   27   27     O    8   --   1.07898865E+02  8.59678688E+00 -8.11184138E-02  6.58565627E+00
  28   28   28     O    8   --   1.14575989E+02  8.58129572E+00 -1.56046305E-01  6.54573005E+00
  29   29   29     O    8   --   1.00171922E+02  8.65074195E+00 -3.78215594E-01  6.65050111E+00
  30   30   30     O    8   --   1.10955182E+02  8.55734354E+00  2.52191983E+00  6.56457813E+00
  31   31   31     O    8   --   1.05511352E+02  8.69197495E+00  1.74645532E-01  6.65975933E+00
  32   32   32     O    8   --   1.11903981E+02  8.55416187E+00  7.42931124E-01  6.57088276E+00
  33   33   33     O    8   --   1.12830695E+02  8.54272888E+00 -1.04037973E-01  6.56016706E+00
  34   34   34     O    8   --   1.08594054E+02  8.57727467E+00 -1.07181213E+00  6.57944734E+00
  35   35   35     O    8   --   9.84126038E+01  8.56193451E+00  7.19109781E-02  6.57919977E+00
  36   36   36     O    8   --   1.06679256E+02  8.61490578E+00 -4.10049969E-02  6.58446590E+00
  37   37   37     O    8   --   9.35517768E+01  8.67906797E+00 -7.22628765E-02  6.68062804E+00
  38   38   38     O    8   --   9.45799002E+01  8.65168316E+00  1.90537069E-01  6.64826158E+00
  39   39   39     O    8   --   1.14633935E+02  8.58633423E+00 -2.35725937E-01  6.60519228E+00
  40   40   40     O    8   --   1.09889984E+02  8.65110967E+00  1.45364280E-01  6.64665526E+00
  41   41   41     O    8   --   1.02472238E+02  8.62715000E+00  2.02454495E-01  6.61372248E+00
  42   42   42     O    8   --   8.49503516E+01  8.63653171E+00 -3.49408237E-01  6.64575949E+00
  43   43   43     O    8   --   9.61809098E+01  9.34506982E+00  1.09922319E+00  7.27374834E+00
  44   44   44     O    8   --   9.68940030E+01  9.23609471E+00  3.14116987E+00  7.25569476E+00
  45   45   45     O    8   --   1.05866001E+02  9.29482712E+00  5.79293261E-01  7.28471795E+00
  46   46   46     O    8   --   1.18624712E+02  9.29102410E+00 -2.91668471E-01  7.31479618E+00
  47   47   47     O    8   --   9.16745216E+01  9.29139806E+00 -2.38298202E-01  7.30952672E+00
  48   48   48     O    8   --   7.79535340E+01  9.21401948E+00 -1.01186370E+00  7.13524309E+00
  49   49   49     K    19  --   1.37174276E+02  1.78590475E+01  4.42137498E-01  8.10341533E+00
  50   50   50     Zn   30  --   7.28919805E+01  2.86363130E+01  1.25689122E+00  1.06773701E+01
  51   51   51     Zn   30  --   6.74044404E+01  2.79343371E+01  9.77459069E-02  1.06247386E+01
  52   52   52     Zn   30  --   6.62212053E+01  2.80655356E+01  1.80541847E+00  1.06333213E+01
  53   53   53     Zn   30  --   7.01699465E+01  2.76345144E+01 -1.36022346E+00  1.06925852E+01
  54   54   54     Zn   30  --   6.33747444E+01  3.00638170E+01  1.27727723E+00  1.06099314E+01
  55   55   55     Zn   30  --   7.58354935E+01  2.90515171E+01 -1.05427620E+00  1.06592937E+01
  56   56   56     Cs   55  --   2.52077652E+02  5.27766864E+01 -1.86814941E+00  8.08189961E+00
  57   57   57     Cs   55  --   2.42699769E+02  5.23600910E+01 -1.00154529E+00  8.08034422E+00
  58   58   58     Au   79  --   1.65394350E+02  7.77978923E+01  3.31081786E+00  1.85742503E+01
  59   59   59     Au   79  --   1.76851693E+02  7.67429566E+01 -2.75280396E+00  1.86025282E+01
  60   60   60     Au   79  --   1.70969330E+02  7.71106699E+01  1.49897512E+00  1.85592507E+01
------------------------------------------------------------------------------------------------
  Sum                            5.01675709E+03  8.32349149E+02 -1.60245150E-11  3.78000000E+02
```

critic2 took 23.9 s, reading the grids included, with 16 threads (AMD EPYC).

The basins hold 378.000 of the cell's 378 valence electrons, and fill 743.41 of its 743.41 Å³. An atom's charge is the valence count that the calculation gives it, less the electrons N in its basin. Its radius is that of a sphere of the basin's volume.

| Site | Atoms | Fractional position | Valence | N | Charge (e) | Volume (Å³) | Radius (Å) |
| --- | --- | --- | --- | --- | --- | --- | --- |
| Cs1 | 1 | 0.576 0.597 0.349 | 9 | 8.082 | +0.918 | 37.35 | 2.07 |
| Cs2 | 1 | 0.357 0.196 0.601 | 9 | 8.080 | +0.920 | 35.96 | 2.05 |
| K | 1 | 0.908 0.876 0.497 | 9 | 8.103 | +0.897 | 20.33 | 1.69 |
| Zn1 | 1 | 0.115 0.406 0.176 | 12 | 10.677 | +1.323 | 10.80 | 1.37 |
| Zn2 | 1 | 0.350 0.071 0.011 | 12 | 10.625 | +1.375 | 9.99 | 1.34 |
| Zn3 | 1 | 0.458 0.321 0.061 | 12 | 10.633 | +1.367 | 9.81 | 1.33 |
| Zn4 | 1 | 0.803 0.426 0.033 | 12 | 10.693 | +1.307 | 10.40 | 1.35 |
| Zn5 | 1 | 0.151 0.520 0.879 | 12 | 10.610 | +1.390 | 9.39 | 1.31 |
| Zn6 | 1 | 0.493 0.771 0.854 | 12 | 10.659 | +1.341 | 11.24 | 1.39 |
| H1 | 1 | 0.697 0.718 0.666 | 1 | 0.327 | +0.673 | 1.43 | 0.70 |
| H2 | 1 | 0.999 0.852 0.796 | 1 | 0.365 | +0.635 | 2.15 | 0.80 |
| H3 | 1 | 0.193 0.945 0.205 | 1 | 0.326 | +0.674 | 1.42 | 0.70 |
| H4 | 1 | 0.637 0.943 0.148 | 1 | 0.372 | +0.628 | 2.22 | 0.81 |
| H5 | 1 | 0.201 0.027 0.849 | 1 | 0.364 | +0.636 | 2.12 | 0.80 |
| H6 | 1 | 0.699 0.283 0.899 | 1 | 0.325 | +0.675 | 1.33 | 0.68 |
| H7 | 1 | 0.930 0.267 0.241 | 1 | 0.376 | +0.624 | 2.42 | 0.83 |
| H8 | 1 | 0.778 0.778 0.758 | 1 | 0.333 | +0.667 | 1.44 | 0.70 |
| H9 | 1 | 0.959 0.396 0.843 | 1 | 0.359 | +0.641 | 2.12 | 0.80 |
| H10 | 1 | 0.464 0.262 0.849 | 1 | 0.381 | +0.619 | 2.29 | 0.82 |
| H11 | 1 | 0.584 0.702 0.062 | 1 | 0.382 | +0.618 | 1.96 | 0.78 |
| H12 | 1 | 0.358 0.105 0.227 | 1 | 0.339 | +0.661 | 1.55 | 0.72 |
| Au1 | 1 | 0.945 0.084 0.052 | 19 | 18.574 | +0.426 | 24.51 | 1.80 |
| Au2 | 1 | 0.797 0.840 0.967 | 19 | 18.602 | +0.398 | 26.21 | 1.84 |
| Au3 | 1 | 0.203 0.728 0.083 | 19 | 18.559 | +0.441 | 25.33 | 1.82 |
| N1 | 1 | 0.897 0.483 0.581 | 5 | 4.040 | +0.960 | 5.54 | 1.10 |
| N2 | 1 | 0.115 0.551 0.359 | 5 | 4.048 | +0.952 | 5.35 | 1.08 |
| N3 | 1 | 0.356 0.622 0.705 | 5 | 4.027 | +0.973 | 5.78 | 1.11 |
| N4 | 1 | 0.804 0.154 0.725 | 5 | 4.028 | +0.972 | 5.55 | 1.10 |
| N5 | 1 | 0.218 0.993 0.418 | 5 | 4.051 | +0.949 | 6.10 | 1.13 |
| N6 | 1 | 0.633 0.193 0.296 | 5 | 4.041 | +0.959 | 5.72 | 1.11 |
| O1 | 1 | 0.207 0.938 0.119 | 6 | 7.129 | -1.129 | 12.75 | 1.45 |
| O2 | 1 | 0.960 0.764 0.829 | 6 | 7.171 | -1.171 | 13.93 | 1.49 |
| O3 | 1 | 0.325 0.996 0.868 | 6 | 7.278 | -1.278 | 16.53 | 1.58 |
| O4 | 1 | 0.602 0.900 0.089 | 6 | 7.176 | -1.176 | 15.34 | 1.54 |
| O5 | 1 | 0.896 0.383 0.197 | 6 | 7.254 | -1.254 | 16.42 | 1.58 |
| O6 | 1 | 0.699 0.276 0.987 | 6 | 7.204 | -1.204 | 13.16 | 1.46 |
| O7 | 1 | 0.959 0.086 0.772 | 6 | 6.607 | -0.607 | 15.60 | 1.55 |
| O8 | 1 | 0.439 0.664 0.621 | 6 | 6.503 | -0.503 | 16.24 | 1.57 |
| O9 | 1 | 0.681 0.054 0.270 | 6 | 6.586 | -0.586 | 15.99 | 1.56 |
| O10 | 1 | 0.165 0.994 0.522 | 6 | 6.546 | -0.546 | 16.98 | 1.59 |
| O11 | 1 | 0.776 0.634 0.547 | 6 | 6.651 | -0.651 | 14.84 | 1.52 |
| O12 | 1 | 0.974 0.649 0.300 | 6 | 6.565 | -0.565 | 16.44 | 1.58 |
| O13 | 1 | 0.117 0.994 0.338 | 6 | 6.660 | -0.660 | 15.64 | 1.55 |
| O14 | 1 | 0.657 0.203 0.399 | 6 | 6.571 | -0.571 | 16.58 | 1.58 |
| O15 | 1 | 0.926 0.380 0.518 | 6 | 6.560 | -0.560 | 16.72 | 1.59 |
| O16 | 1 | 0.171 0.584 0.442 | 6 | 6.579 | -0.579 | 16.09 | 1.57 |
| O17 | 1 | 0.251 0.560 0.695 | 6 | 6.579 | -0.579 | 14.58 | 1.52 |
| O18 | 1 | 0.765 0.095 0.650 | 6 | 6.585 | -0.585 | 15.81 | 1.56 |
| O19 | 1 | 0.371 0.640 0.812 | 6 | 6.681 | -0.681 | 13.86 | 1.49 |
| O20 | 1 | 0.212 0.406 0.333 | 6 | 6.648 | -0.648 | 14.02 | 1.50 |
| O21 | 1 | 0.368 0.991 0.388 | 6 | 6.605 | -0.605 | 16.99 | 1.59 |
| O22 | 1 | 0.682 0.285 0.755 | 6 | 6.647 | -0.647 | 16.28 | 1.57 |
| O23 | 1 | 0.987 0.442 0.676 | 6 | 6.614 | -0.614 | 15.18 | 1.54 |
| O24 | 1 | 0.559 0.331 0.215 | 6 | 6.646 | -0.646 | 12.59 | 1.44 |
| O25 | 1 | 0.376 0.281 0.911 | 6 | 7.274 | -1.274 | 14.25 | 1.50 |
| O26 | 1 | 0.580 0.630 0.014 | 6 | 7.256 | -1.256 | 14.36 | 1.51 |
| O27 | 1 | 0.987 0.412 0.918 | 6 | 7.285 | -1.285 | 15.69 | 1.55 |
| O28 | 1 | 0.664 0.789 0.726 | 6 | 7.315 | -1.315 | 17.58 | 1.61 |
| O29 | 1 | 0.316 0.186 0.149 | 6 | 7.309 | -1.309 | 13.58 | 1.48 |
| O30 | 1 | 0.214 0.520 0.047 | 6 | 7.135 | -1.135 | 11.55 | 1.40 |

For an error bar the charges were found again in r²SCAN with lighter settings: 500 eV, a 2×2×1 mesh, a grid of 120×128×160 points and no rVV10.

```
* Integrated atomic properties
# Integrable properties 1 to 4
# Id   cp   ncp   Name  Z   mult     Volume            Pop             Lap          electrons
  1    1    1      H    1   --   9.40203426E+00  3.20510114E-01  4.03954349E-03  3.18410972E-01
  2    2    2      H    1   --   1.37843483E+01  3.46581483E-01  8.98243512E-02  3.44205673E-01
  3    3    3      H    1   --   9.30997178E+00  3.15010143E-01  4.63885230E-03  3.12720640E-01
  4    4    4      H    1   --   1.45536152E+01  3.62105704E-01 -8.02711982E-02  3.59764730E-01
  5    5    5      H    1   --   1.39675563E+01  3.52881522E-01  4.81991080E-02  3.50444949E-01
  6    6    6      H    1   --   8.72125296E+00  3.14283796E-01 -2.69848170E-02  3.12014409E-01
  7    7    7      H    1   --   1.52072053E+01  3.52503382E-01 -8.61654579E-02  3.50069067E-01
  8    8    8      H    1   --   9.33454435E+00  3.20388007E-01 -1.62039508E-01  3.18266195E-01
  9    9    9      H    1   --   1.38742756E+01  3.44983441E-01 -3.71726767E-03  3.42539830E-01
  10   10   10     H    1   --   1.51223067E+01  3.72267803E-01 -4.27289709E-02  3.69857881E-01
  11   11   11     H    1   --   1.28278894E+01  3.71809885E-01  5.74505286E-01  3.69418590E-01
  12   12   12     H    1   --   1.00717603E+01  3.27478237E-01 -1.27410993E+00  3.25047765E-01
  13   13   13     N    7   --   3.73388198E+01  6.02648549E+00 -4.66023581E-02  4.02302783E+00
  14   14   14     N    7   --   3.60763712E+01  6.00971131E+00  3.06629365E-02  4.03285705E+00
  15   15   15     N    7   --   3.89486785E+01  6.00011774E+00  8.88203410E-01  4.01488895E+00
  16   16   16     N    7   --   3.73586118E+01  6.01771982E+00  8.27691694E-02  4.01496175E+00
  17   17   17     N    7   --   4.12179471E+01  6.07052014E+00  3.52778134E-01  4.03925908E+00
  18   18   18     N    7   --   3.85452475E+01  6.02197486E+00  1.36848544E-01  4.02816115E+00
  19   19   19     O    8   --   8.63988298E+01  9.25075844E+00  3.72822259E+00  7.14387025E+00
  20   20   20     O    8   --   9.48498639E+01  9.17728878E+00  3.10837754E-01  7.19356857E+00
  21   21   21     O    8   --   1.11988809E+02  9.28794101E+00 -3.69907309E+00  7.29285738E+00
  22   22   22     O    8   --   1.04116869E+02  9.17665409E+00 -9.96100475E-01  7.18889266E+00
  23   23   23     O    8   --   1.11850202E+02  9.23795552E+00  8.36945146E+00  7.27949438E+00
  24   24   24     O    8   --   8.90201914E+01  9.24944453E+00  1.55199138E+00  7.21744983E+00
  25   25   25     O    8   --   1.05482009E+02  8.60286813E+00  8.84148568E-01  6.61245972E+00
  26   26   26     O    8   --   1.09694476E+02  8.47846478E+00 -5.90147864E-01  6.51043942E+00
  27   27   27     O    8   --   1.07983119E+02  8.60458680E+00  2.82954274E-01  6.59137019E+00
  28   28   28     O    8   --   1.14456879E+02  8.52274454E+00 -1.87650960E+00  6.55163106E+00
  29   29   29     O    8   --   1.00174592E+02  8.63299193E+00  2.50113890E-01  6.65395994E+00
  30   30   30     O    8   --   1.10864917E+02  8.70758707E+00 -7.15556068E-01  6.57127169E+00
  31   31   31     O    8   --   1.05620619E+02  8.72386054E+00  7.85857370E-01  6.66280434E+00
  32   32   32     O    8   --   1.11922491E+02  8.66780500E+00 -6.97396747E-01  6.57497867E+00
  33   33   33     O    8   --   1.12964148E+02  8.60564683E+00 -6.39862848E-01  6.56775757E+00
  34   34   34     O    8   --   1.08615780E+02  8.55259596E+00 -2.27886937E+00  6.58581899E+00
  35   35   35     O    8   --   9.84949966E+01  8.60094168E+00 -5.21050480E+00  6.58255857E+00
  36   36   36     O    8   --   1.06935797E+02  8.68865833E+00  7.66938182E+00  6.59089659E+00
  37   37   37     O    8   --   9.35617313E+01  8.68980848E+00 -3.71536294E-01  6.68314561E+00
  38   38   38     O    8   --   9.45793872E+01  8.62203766E+00 -1.67671135E+00  6.65179177E+00
  39   39   39     O    8   --   1.14633171E+02  8.74097330E+00  3.45738172E+00  6.61032166E+00
  40   40   40     O    8   --   1.09658425E+02  8.65050439E+00  2.88701835E-02  6.64921509E+00
  41   41   41     O    8   --   1.02609940E+02  8.60224254E+00 -7.14491871E-01  6.62180380E+00
  42   42   42     O    8   --   8.50235265E+01  8.61429295E+00 -9.91573456E-01  6.65010167E+00
  43   43   43     O    8   --   9.64145260E+01  9.34979690E+00  7.29749452E+00  7.28522953E+00
  44   44   44     O    8   --   9.72938830E+01  9.24315562E+00  1.90265443E+00  7.26769690E+00
  45   45   45     O    8   --   1.06393721E+02  9.29941105E+00 -2.14656216E-01  7.30124629E+00
  46   46   46     O    8   --   1.19125184E+02  9.33964032E+00  3.50470789E-01  7.33770098E+00
  47   47   47     O    8   --   9.19474660E+01  9.43033284E+00 -1.33740718E+00  7.32330409E+00
  48   48   48     O    8   --   7.78475503E+01  9.09349000E+00 -2.81778017E+00  7.13461398E+00
  49   49   49     K    19  --   1.37315178E+02  1.79166856E+01  8.12188234E-02  8.10348257E+00
  50   50   50     Zn   30  --   7.30606947E+01  3.15434192E+01 -5.81581105E+00  1.06778035E+01
  51   51   51     Zn   30  --   6.73504387E+01  3.12538080E+01  2.67338741E+00  1.06233755E+01
  52   52   52     Zn   30  --   6.62129275E+01  2.96515409E+01 -1.34945613E+00  1.06320900E+01
  53   53   53     Zn   30  --   7.01017789E+01  2.74543976E+01 -1.37416538E-01  1.06916957E+01
  54   54   54     Zn   30  --   6.33793408E+01  2.72828821E+01 -3.96024459E-01  1.06092204E+01
  55   55   55     Zn   30  --   7.57857266E+01  2.77177232E+01  9.24452412E-02  1.06585484E+01
  56   56   56     Cs   55  --   2.52050579E+02  5.25374030E+01  1.85510700E+00  8.08044824E+00
  57   57   57     Cs   55  --   2.42639808E+02  7.72330859E+01 -7.28245045E+00  8.07929432E+00
  58   58   58     Au   79  --   1.65090672E+02  7.41558564E+01 -2.74989275E+00  1.85710739E+01
  59   59   59     Au   79  --   1.76718471E+02  7.46390545E+01 -1.04675488E+00  1.86005107E+01
  60   60   60     Au   79  --   1.70687242E+02  7.27669635E+01  1.59317724E+00  1.85581514E+01
  61    --   --    ??   --  --   1.78695041E-01  1.39082647E-04 -4.90326363E-02  1.40328417E-04
------------------------------------------------------------------------------------------------
  Sum                            5.01675709E+03  8.50844772E+02 -1.62157857E-11  3.78000003E+02
```

critic2 took 19.6 s, reading the grids included, with 16 threads (AMD EPYC).

Then they were found with those settings in the hybrid HSE06.

```
       N       E                     dE             d eps       ncg     rms          rms(c)
DAV:   1    -0.392952003038E+03   -0.39295E+03   -0.43703E+00  3004   0.497E+01    0.194E+01
DAV:   2    -0.393114483405E+03   -0.16248E+00   -0.13978E+00  2944   0.648E+00    0.157E+01
DAV:   3    -0.393116611853E+03   -0.21284E-02   -0.10799E-01  3064   0.311E+00    0.124E+01
DAV:   4    -0.393115483284E+03    0.11286E-02   -0.23965E-02  2760   0.162E+00    0.940E+00
DAV:   5    -0.393114951990E+03    0.53129E-03   -0.48281E-03  1476   0.656E-01    0.711E+00
DAV:   6    -0.393114549251E+03    0.40274E-03   -0.16884E-03  1048   0.339E-01    0.552E+00
DAV:   7    -0.393114340115E+03    0.20914E-03   -0.11185E-03  1008   0.251E-01    0.420E+00
DAV:   8    -0.393114260892E+03    0.79223E-04   -0.87581E-04   984   0.274E-01    0.323E+00
DAV:   9    -0.393114243693E+03    0.17199E-04   -0.66349E-04   940   0.253E-01    0.248E+00
DAV:  10    -0.393114255501E+03   -0.11808E-04   -0.53176E-04   912   0.242E-01    0.192E+00
DAV:  11    -0.393114276937E+03   -0.21436E-04   -0.41889E-04   912   0.229E-01    0.148E+00
DAV:  12    -0.393114304600E+03   -0.27663E-04   -0.36031E-04   912   0.201E-01    0.115E+00
DAV:  13    -0.393114329479E+03   -0.24879E-04   -0.28212E-04   888   0.200E-01    0.899E-01
DAV:  14    -0.393114352000E+03   -0.22522E-04   -0.23132E-04   864   0.165E-01
   1 F= -.39311435E+03 E0= -.39311435E+03  d E =-.403879E-17
```

```
* Integrated atomic properties
# Integrable properties 1 to 4
# Id   cp   ncp   Name  Z   mult     Volume            Pop             Lap          electrons
  1    1    1      H    1   --   9.14862086E+00  3.14551600E-01  9.07033527E-03  3.12456774E-01
  2    2    2      H    1   --   1.35931751E+01  3.44013073E-01  7.69173306E-02  3.41659563E-01
  3    3    3      H    1   --   9.06726911E+00  3.09161772E-01  4.27859161E-03  3.06899421E-01
  4    4    4      H    1   --   1.44509648E+01  3.61004625E-01 -7.66820173E-02  3.58671294E-01
  5    5    5      H    1   --   1.39060687E+01  3.52326034E-01  4.48601229E-02  3.49906933E-01
  6    6    6      H    1   --   8.48077039E+00  3.07803428E-01  6.19545025E-03  3.05566868E-01
  7    7    7      H    1   --   1.50678328E+01  3.50897122E-01 -8.57426810E-02  3.48471177E-01
  8    8    8      H    1   --   9.10723276E+00  3.14531597E-01 -1.58362897E-01  3.12410755E-01
  9    9    9      H    1   --   1.37984025E+01  3.44292804E-01 -4.26127446E-03  3.41878959E-01
  10   10   10     H    1   --   1.49959730E+01  3.70643881E-01 -3.93380859E-02  3.68216905E-01
  11   11   11     H    1   --   1.26866679E+01  3.69305703E-01  5.40539481E-01  3.66957451E-01
  12   12   12     H    1   --   9.93219022E+00  3.25241543E-01 -1.29456136E+00  3.22787010E-01
  13   13   13     N    7   --   3.69929763E+01  6.01605728E+00 -6.46323167E-02  4.01270732E+00
  14   14   14     N    7   --   3.58118195E+01  5.99919631E+00  3.70308101E-02  4.02253614E+00
  15   15   15     N    7   --   3.85878946E+01  5.98844615E+00  9.42938514E-01  4.00345312E+00
  16   16   16     N    7   --   3.70640540E+01  6.00707476E+00  8.86496316E-02  4.00455338E+00
  17   17   17     N    7   --   4.08799540E+01  6.05970977E+00  3.44164442E-01  4.02860069E+00
  18   18   18     N    7   --   3.82055925E+01  6.00991327E+00  1.23409243E-01  4.01634570E+00
  19   19   19     O    8   --   8.71307741E+01  9.27050436E+00  3.96359365E+00  7.16371947E+00
  20   20   20     O    8   --   9.53639006E+01  9.19404300E+00  2.84695098E-01  7.21033737E+00
  21   21   21     O    8   --   1.12636186E+02  9.29686150E+00 -3.83710963E+00  7.30208395E+00
  22   22   22     O    8   --   1.04807571E+02  9.19193160E+00 -1.07326253E+00  7.20431338E+00
  23   23   23     O    8   --   1.12455692E+02  9.24735862E+00  8.49260364E+00  7.28897677E+00
  24   24   24     O    8   --   8.96935956E+01  9.26634528E+00  1.47177837E+00  7.23465582E+00
  25   25   25     O    8   --   1.05931643E+02  8.61060405E+00  8.59876110E-01  6.62011907E+00
  26   26   26     O    8   --   1.09898274E+02  8.48159888E+00 -6.14463213E-01  6.51340778E+00
  27   27   27     O    8   --   1.08447525E+02  8.61041272E+00  3.42107915E-01  6.59696890E+00
  28   28   28     O    8   --   1.14770363E+02  8.52786229E+00 -1.53774498E+00  6.55622305E+00
  29   29   29     O    8   --   1.00427805E+02  8.64214986E+00  1.68566595E-01  6.66244092E+00
  30   30   30     O    8   --   1.11440651E+02  8.71357016E+00 -3.35556051E-01  6.57699881E+00
  31   31   31     O    8   --   1.06059364E+02  8.73244634E+00  6.94305890E-01  6.67099436E+00
  32   32   32     O    8   --   1.12212972E+02  8.67236492E+00 -8.30560144E-01  6.57919580E+00
  33   33   33     O    8   --   1.13224339E+02  8.61019224E+00 -6.34230769E-01  6.57176362E+00
  34   34   34     O    8   --   1.08836349E+02  8.55684269E+00 -2.29174390E+00  6.58956593E+00
  35   35   35     O    8   --   9.88351984E+01  8.60807496E+00 -5.63144258E+00  6.58944618E+00
  36   36   36     O    8   --   1.07150157E+02  8.69362642E+00  7.17519580E+00  6.59570435E+00
  37   37   37     O    8   --   9.42101013E+01  8.69843506E+00 -3.70176977E-01  6.69182398E+00
  38   38   38     O    8   --   9.49141344E+01  8.62936217E+00 -1.62640469E+00  6.65867909E+00
  39   39   39     O    8   --   1.15039786E+02  8.74785247E+00  3.66618101E+00  6.61665387E+00
  40   40   40     O    8   --   1.10016660E+02  8.65862115E+00  1.63718488E-02  6.65726353E+00
  41   41   41     O    8   --   1.02939633E+02  8.60757100E+00 -6.23539051E-01  6.62671205E+00
  42   42   42     O    8   --   8.54478911E+01  8.62253591E+00 -8.61863153E-01  6.65812360E+00
  43   43   43     O    8   --   9.68647190E+01  9.36054354E+00  7.21668932E+00  7.29618234E+00
  44   44   44     O    8   --   9.80029907E+01  9.25503862E+00  3.12579929E+00  7.27991950E+00
  45   45   45     O    8   --   1.07192009E+02  9.30963817E+00 -2.40380869E-01  7.31190668E+00
  46   46   46     O    8   --   1.19657303E+02  9.34898678E+00  4.85271732E-01  7.34721082E+00
  47   47   47     O    8   --   9.23382890E+01  9.44036535E+00 -1.42883051E+00  7.33339604E+00
  48   48   48     O    8   --   7.85614843E+01  9.11468449E+00 -3.31864361E+00  7.15548869E+00
  49   49   49     K    19  --   1.37392493E+02  1.79132974E+01  2.21023019E-01  8.09948898E+00
  50   50   50     Zn   30  --   7.18792894E+01  3.15268496E+01 -5.95259855E+00  1.06617077E+01
  51   51   51     Zn   30  --   6.64071588E+01  3.12389009E+01  2.75620698E+00  1.06086587E+01
  52   52   52     Zn   30  --   6.52907389E+01  2.96362310E+01 -2.83173622E+00  1.06170413E+01
  53   53   53     Zn   30  --   6.91536493E+01  2.74411050E+01  1.62801383E-03  1.06787016E+01
  54   54   54     Zn   30  --   6.25732148E+01  2.72693952E+01 -3.37220927E-01  1.05959199E+01
  55   55   55     Zn   30  --   7.44930453E+01  2.77022481E+01  7.33420642E-02  1.06434034E+01
  56   56   56     Cs   55  --   2.51589943E+02  5.25318791E+01  1.49633338E+00  8.07415985E+00
  57   57   57     Cs   55  --   2.42078333E+02  7.72272076E+01 -6.89043895E+00  8.07246416E+00
  58   58   58     Au   79  --   1.63966715E+02  7.41301992E+01 -2.65551770E+00  1.85466262E+01
  59   59   59     Au   79  --   1.75858605E+02  7.46161630E+01 -6.33188336E-01  1.85788180E+01
  60   60   60     Au   79  --   1.69616005E+02  7.27465272E+01  1.60118618E+00  1.85385334E+01
  61    --   --    ??   --  --   1.73077234E-01  1.23568587E-04 -5.05758994E-02  1.24175129E-04
------------------------------------------------------------------------------------------------
  Sum                            5.01675709E+03  8.50844722E+02  2.25464092E-11  3.78000003E+02
```

The error bar is the root of the sum of the squares of the two changes in each element's mean. It covers the settings and the choice between these two functionals, and not the choice of how to divide space.

| Element | First run (e) | Lighter settings (e) | HSE06 (e) | ± |
| --- | --- | --- | --- | --- |
| Cs | +0.919 | +0.920 | +0.927 | 0.007 |
| K | +0.897 | +0.896 | +0.900 | 0.004 |
| Zn | +1.350 | +1.351 | +1.366 | 0.015 |
| H | +0.646 | +0.661 | +0.664 | 0.015 |
| Au | +0.421 | +0.423 | +0.445 | 0.022 |
| N | +0.961 | +0.974 | +0.985 | 0.018 |
| O | -0.854 | -0.863 | -0.872 | 0.013 |

Hirshfeld's rule divides space otherwise. It shares the density at each point among the atoms in proportion to their free, neutral densities, and usually gives smaller charges. Here it was applied to the smooth valence density of the first run.

```
* Integrated atomic properties
# Integrable properties 1 to 4
# Id   cp   ncp   Name  Z   mult     Volume            Pop             Lap          electrons
  1    1    1      H    1   --   3.82094944E+01  8.96174731E-01  1.91207357E+00  8.92346449E-01
  2    2    2      H    1   --   3.98165695E+01  9.09694092E-01  1.81064442E+00  9.05501547E-01
  3    3    3      H    1   --   3.56580527E+01  9.15812937E-01  1.90108173E+00  9.11559594E-01
  4    4    4      H    1   --   4.14017155E+01  8.99420232E-01  1.75232489E+00  8.95183593E-01
  5    5    5      H    1   --   4.25211103E+01  9.03469202E-01  1.74471804E+00  8.99074305E-01
  6    6    6      H    1   --   3.38304463E+01  9.20139964E-01  1.92001335E+00  9.15844992E-01
  7    7    7      H    1   --   4.27421164E+01  8.96702607E-01  1.68074324E+00  8.92282604E-01
  8    8    8      H    1   --   3.46507568E+01  9.02232826E-01  1.85593720E+00  8.98227205E-01
  9    9    9      H    1   --   4.10003846E+01  9.10143613E-01  1.80215811E+00  9.05697235E-01
  10   10   10     H    1   --   3.99639453E+01  9.07127924E-01  1.72517153E+00  9.02737460E-01
  11   11   11     H    1   --   3.45932401E+01  9.22702559E-01  1.77696658E+00  9.17880990E-01
  12   12   12     H    1   --   3.41406791E+01  9.13071007E-01  1.83842952E+00  9.08761973E-01
  13   13   13     N    7   --   5.97557597E+01  6.72493989E+00  2.03380169E+00  4.74061991E+00
  14   14   14     N    7   --   5.79023446E+01  6.74088494E+00  1.99237090E+00  4.74006809E+00
  15   15   15     N    7   --   6.14593600E+01  6.70925972E+00  2.01072647E+00  4.72002908E+00
  16   16   16     N    7   --   6.13067964E+01  6.72772420E+00  2.04373990E+00  4.73494130E+00
  17   17   17     N    7   --   6.27527474E+01  6.73252380E+00  1.97769440E+00  4.73356454E+00
  18   18   18     N    7   --   5.86127665E+01  6.74945599E+00  1.97451313E+00  4.72927457E+00
  19   19   19     O    8   --   5.57337744E+01  8.25286193E+00 -2.53880518E+00  6.22965943E+00
  20   20   20     O    8   --   5.91663741E+01  8.25712655E+00 -2.70885202E+00  6.25982659E+00
  21   21   21     O    8   --   6.53344756E+01  8.31039515E+00 -2.66220191E+00  6.31684771E+00
  22   22   22     O    8   --   6.29869721E+01  8.28519040E+00 -2.66611339E+00  6.27712073E+00
  23   23   23     O    8   --   6.61972403E+01  8.31998330E+00 -2.60672496E+00  6.30471419E+00
  24   24   24     O    8   --   5.54366620E+01  8.23581987E+00 -2.61153719E+00  6.25513726E+00
  25   25   25     O    8   --   7.62317614E+01  8.19781135E+00 -1.46946869E+00  6.17848194E+00
  26   26   26     O    8   --   8.38036743E+01  8.13794729E+00 -1.18933722E+00  6.13934266E+00
  27   27   27     O    8   --   7.85143753E+01  8.18106997E+00 -1.40526000E+00  6.16813985E+00
  28   28   28     O    8   --   8.71472015E+01  8.21873124E+00 -1.20101175E+00  6.18114531E+00
  29   29   29     O    8   --   7.35946214E+01  8.19404424E+00 -1.57459703E+00  6.19255834E+00
  30   30   30     O    8   --   8.36120742E+01  8.16793961E+00 -1.28683232E+00  6.17311466E+00
  31   31   31     O    8   --   7.40738076E+01  8.22018282E+00 -1.63054475E+00  6.18689573E+00
  32   32   32     O    8   --   8.24880826E+01  8.16733886E+00 -1.30416620E+00  6.18216612E+00
  33   33   33     O    8   --   8.62010823E+01  8.18019562E+00 -1.21613369E+00  6.19560272E+00
  34   34   34     O    8   --   8.17527789E+01  8.19267583E+00 -1.28664845E+00  6.19298509E+00
  35   35   35     O    8   --   7.39587573E+01  8.12966499E+00 -1.40538586E+00  6.14469019E+00
  36   36   36     O    8   --   7.98324622E+01  8.22311753E+00 -1.30367057E+00  6.19072013E+00
  37   37   37     O    8   --   6.53034719E+01  8.16635126E+00 -1.58169901E+00  6.16539453E+00
  38   38   38     O    8   --   7.06007380E+01  8.18464769E+00 -1.45887342E+00  6.17892826E+00
  39   39   39     O    8   --   8.14235547E+01  8.16384122E+00 -1.44445982E+00  6.18109551E+00
  40   40   40     O    8   --   7.73282888E+01  8.19429365E+00 -1.57137115E+00  6.18866881E+00
  41   41   41     O    8   --   7.46882019E+01  8.20259829E+00 -1.46116585E+00  6.18737690E+00
  42   42   42     O    8   --   6.56052984E+01  8.16595662E+00 -1.49296455E+00  6.17277976E+00
  43   43   43     O    8   --   5.80565195E+01  8.36535160E+00 -2.78414072E+00  6.29323596E+00
  44   44   44     O    8   --   6.05758965E+01  8.28883216E+00 -2.61505588E+00  6.30787372E+00
  45   45   45     O    8   --   6.25163306E+01  8.33316592E+00 -2.64440094E+00  6.32244905E+00
  46   46   46     O    8   --   6.80622724E+01  8.19862335E+00 -3.34031586E+00  6.22364721E+00
  47   47   47     O    8   --   5.53985417E+01  8.27722211E+00 -2.78363379E+00  6.29430115E+00
  48   48   48     O    8   --   5.17027649E+01  8.40230302E+00 -1.87863032E+00  6.31955535E+00
  49   49   49     K    19  --   2.26263960E+02  1.85144775E+01  2.47705564E+00  8.75574285E+00
  50   50   50     Zn   30  --   1.18128241E+02  2.95482897E+01  2.22637156E+00  1.15938608E+01
  51   51   51     Zn   30  --   1.12564964E+02  2.88749057E+01  2.36666593E+00  1.15703420E+01
  52   52   52     Zn   30  --   1.05862045E+02  2.90155287E+01  2.45865449E+00  1.15879291E+01
  53   53   53     Zn   30  --   1.14556674E+02  2.85559343E+01  2.13531176E+00  1.16186992E+01
  54   54   54     Zn   30  --   1.09207284E+02  3.10431952E+01  2.58420878E+00  1.15942894E+01
  55   55   55     Zn   30  --   1.27162806E+02  2.99523232E+01  2.14833956E+00  1.15651460E+01
  56   56   56     Cs   55  --   3.33694129E+02  5.34251943E+01  2.66234096E+00  8.72859473E+00
  57   57   57     Cs   55  --   3.25362005E+02  5.30194796E+01  2.75488741E+00  8.73854728E+00
  58   58   58     Au   79  --   1.64791446E+02  7.79993157E+01  4.95489769E-01  1.87791213E+01
  59   59   59     Au   79  --   1.70486904E+02  7.69327864E+01  4.13755343E-01  1.87964446E+01
  60   60   60     Au   79  --   1.71030286E+02  7.73709552E+01  6.47812606E-01  1.88232324E+01
------------------------------------------------------------------------------------------------
  Sum                            5.01675709E+03  8.32349149E+02  3.83617915E-10  3.78000000E+02
```

critic2 took 54.2 s, reading the grids included, with 16 threads (AMD EPYC).

| Element | Valence | Mean N | Hirshfeld charge (e) | Bader charge (e) |
| --- | --- | --- | --- | --- |
| Cs | 9 | 8.734 | +0.266 | +0.919 |
| K | 9 | 8.756 | +0.244 | +0.897 |
| Zn | 12 | 11.588 | +0.412 | +1.350 |
| H | 1 | 0.904 | +0.096 | +0.646 |
| Au | 19 | 18.800 | +0.200 | +0.421 |
| N | 5 | 4.733 | +0.267 | +0.961 |
| O | 6 | 6.220 | -0.220 | -0.854 |

The nominal charges are oxidation states that were assumed with the composition, and not calculated, so they need not be this structure's. Against them the mean Bader charges are Cs +0.92 for +1 (92%), K +0.90 for +1 (90%), Zn +1.35 for +2 (68%), H +0.65 for +1 (65%), Au +0.42 for +1 (42%), N +0.96 for +5 (19%) and O -0.85 for -2 (43%).

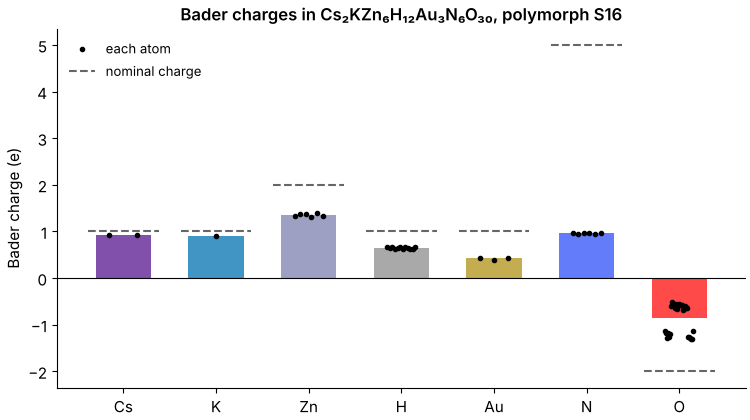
The Bader charge of each atom (dots) and each element's mean (bars), with the assumed nominal charges (dashed).

Neighbours are pairs with no third atom in the sphere that they span, and within 1.2 times either atom's nearest distance, with each distance scaled by the two covalent radii. A contact with under a fifth of the density of the densest one between the same elements is left out, as is one whose line dips twice. Along each pair's straight line the density of all electrons was interpolated, and its least value found. That lies close to the bond critical point of an unbent bond. It is low where closed shells touch, and higher where electrons are shared. Its place divides the distance into two radii.

| Pair | Distance (Å) | In the cell | Least density (e/Å³) | First radius (Å) | Second radius (Å) |
| --- | --- | --- | --- | --- | --- |
| N3–O8 | 1.212 | 1 | 3.608 | 0.57 | 0.64 |
| N5–O10 | 1.233 | 1 | 3.443 | 0.58 | 0.65 |
| N4–O18 | 1.236 | 1 | 3.408 | 0.58 | 0.66 |
| N2–O12 | 1.237 | 1 | 3.405 | 0.58 | 0.66 |
| N1–O15 | 1.238 | 1 | 3.399 | 0.59 | 0.64 |
| N2–O16 | 1.240 | 1 | 3.379 | 0.60 | 0.64 |
| N6–O14 | 1.240 | 1 | 3.385 | 0.58 | 0.66 |
| N6–O9 | 1.244 | 1 | 3.345 | 0.58 | 0.66 |
| N1–O23 | 1.247 | 1 | 3.321 | 0.59 | 0.66 |
| N4–O7 | 1.250 | 1 | 3.292 | 0.59 | 0.66 |
| N3–O17 | 1.256 | 1 | 3.255 | 0.59 | 0.67 |
| N5–O21 | 1.256 | 1 | 3.256 | 0.60 | 0.65 |
| N1–O11 | 1.274 | 1 | 3.112 | 0.61 | 0.66 |
| N4–O22 | 1.275 | 1 | 3.104 | 0.61 | 0.66 |
| N6–O24 | 1.280 | 1 | 3.063 | 0.61 | 0.67 |
| N5–O13 | 1.281 | 1 | 3.058 | 0.61 | 0.67 |
| N2–O20 | 1.288 | 1 | 3.011 | 0.61 | 0.68 |
| N3–O19 | 1.298 | 1 | 2.938 | 0.61 | 0.69 |
| H5–O3 | 0.967 | 1 | 2.433 | 0.18 | 0.78 |
| H9–O27 | 0.968 | 1 | 2.424 | 0.18 | 0.78 |
| H10–O25 | 0.968 | 1 | 2.438 | 0.18 | 0.78 |
| H7–O5 | 0.969 | 1 | 2.429 | 0.18 | 0.78 |
| H4–O4 | 0.970 | 1 | 2.425 | 0.18 | 0.79 |
| H11–O26 | 0.970 | 1 | 2.420 | 0.18 | 0.79 |
| H2–O2 | 0.975 | 1 | 2.389 | 0.19 | 0.79 |
| H12–O29 | 0.976 | 1 | 2.365 | 0.19 | 0.79 |
| H3–O1 | 0.995 | 1 | 2.228 | 0.19 | 0.81 |
| H6–O6 | 0.996 | 1 | 2.211 | 0.19 | 0.81 |
| H1–O28 | 0.997 | 1 | 2.189 | 0.18 | 0.82 |
| H8–O28 | 0.997 | 1 | 2.197 | 0.19 | 0.81 |
| Au3–O30 | 1.991 | 1 | 0.890 | 1.06 | 0.94 |
| Au2–O4 | 2.025 | 1 | 0.818 | 1.07 | 0.95 |
| Au2–O2 | 2.034 | 1 | 0.800 | 1.08 | 0.96 |
| Au1–O6 | 2.048 | 1 | 0.771 | 1.09 | 0.96 |
| Au3–O1 | 2.053 | 1 | 0.746 | 1.09 | 0.96 |
| Au1–O1 | 2.062 | 1 | 0.753 | 1.09 | 0.97 |
| Zn1–O5 | 1.911 | 1 | 0.697 | 0.94 | 0.97 |
| Zn4–O27 | 1.919 | 1 | 0.674 | 0.94 | 0.98 |
| Zn4–O26 | 1.924 | 1 | 0.667 | 0.94 | 0.98 |
| Zn6–O3 | 1.926 | 1 | 0.665 | 0.94 | 0.98 |
| Zn1–O30 | 1.930 | 1 | 0.668 | 0.95 | 0.98 |
| Zn6–O26 | 1.930 | 1 | 0.662 | 0.95 | 0.98 |
| Zn4–O5 | 1.961 | 1 | 0.616 | 0.96 | 1.00 |
| Zn5–O27 | 1.966 | 1 | 0.602 | 0.96 | 1.00 |
| Zn2–O3 | 1.971 | 1 | 0.600 | 0.97 | 1.01 |
| Zn6–O28 | 1.982 | 1 | 0.575 | 0.97 | 1.01 |
| Zn3–O30 | 2.006 | 1 | 0.560 | 0.96 | 1.04 |
| Zn3–O6 | 2.007 | 1 | 0.540 | 0.98 | 1.02 |
| Zn6–O19 | 2.013 | 1 | 0.520 | 0.99 | 1.03 |
| Zn1–O20 | 2.014 | 1 | 0.542 | 0.97 | 1.05 |
| Zn5–O30 | 2.019 | 1 | 0.532 | 0.99 | 1.03 |
| Zn1–O29 | 2.028 | 1 | 0.524 | 0.97 | 1.05 |
| Zn2–O29 | 2.035 | 1 | 0.516 | 0.98 | 1.06 |
| Zn5–O2 | 2.035 | 1 | 0.511 | 0.98 | 1.06 |
| Zn3–O24 | 2.046 | 1 | 0.496 | 1.00 | 1.04 |
| Zn3–O25 | 2.048 | 1 | 0.507 | 0.98 | 1.06 |
| Zn2–O25 | 2.059 | 1 | 0.485 | 0.99 | 1.07 |
| Zn2–O4 | 2.070 | 1 | 0.474 | 0.99 | 1.08 |
| Zn4–O6 | 2.076 | 1 | 0.467 | 1.00 | 1.08 |
| Zn3–O29 | 2.090 | 1 | 0.453 | 1.00 | 1.09 |
| Zn5–O25 | 2.101 | 1 | 0.439 | 1.03 | 1.07 |
| Zn2–O1 | 2.170 | 1 | 0.367 | 1.06 | 1.11 |
| Zn5–O17 | 2.198 | 1 | 0.351 | 1.06 | 1.14 |
| Zn4–Au1 | 2.735 | 1 | 0.229 | 1.23 | 1.50 |
| K–O16 | 2.757 | 1 | 0.106 | 1.41 | 1.35 |
| K–O14 | 2.764 | 1 | 0.104 | 1.41 | 1.35 |
| K–O13 | 2.769 | 1 | 0.103 | 1.41 | 1.36 |
| K–O18 | 2.769 | 1 | 0.089 | 1.41 | 1.36 |
| K–O11 | 2.780 | 1 | 0.096 | 1.42 | 1.36 |
| K–O10 | 2.838 | 1 | 0.089 | 1.45 | 1.39 |
| K–O9 | 2.977 | 1 | 0.064 | 1.49 | 1.49 |
| K–O12 | 3.256 | 1 | 0.037 | 1.63 | 1.63 |
| Cs1–O11 | 3.070 | 1 | 0.100 | 1.69 | 1.38 |
| Cs2–O23 | 3.094 | 1 | 0.094 | 1.70 | 1.39 |
| Cs2–O18 | 3.138 | 1 | 0.085 | 1.73 | 1.41 |
| Cs1–O15 | 3.157 | 1 | 0.084 | 1.74 | 1.42 |
| Cs2–O20 | 3.172 | 1 | 0.079 | 1.74 | 1.43 |
| Cs1–O5 | 3.182 | 1 | 0.080 | 1.75 | 1.43 |
| Cs2–O3 | 3.203 | 1 | 0.080 | 1.76 | 1.44 |
| Cs1–O24 | 3.205 | 1 | 0.074 | 1.76 | 1.44 |
| Cs2–O10 | 3.206 | 1 | 0.074 | 1.76 | 1.44 |
| Cs1–O14 | 3.234 | 1 | 0.071 | 1.78 | 1.46 |
| Cs2–O16 | 3.248 | 1 | 0.069 | 1.79 | 1.46 |
| Cs2–O14 | 3.259 | 1 | 0.060 | 1.79 | 1.47 |
| Cs2–O15 | 3.303 | 1 | 0.062 | 1.82 | 1.49 |
| Cs1–O8 | 3.325 | 1 | 0.050 | 1.86 | 1.46 |
| Cs1–O21 | 3.334 | 1 | 0.057 | 1.83 | 1.50 |
| Cs2–O21 | 3.368 | 1 | 0.054 | 1.85 | 1.52 |
| Cs2–O28 | 3.434 | 1 | 0.048 | 1.89 | 1.55 |
| Cs2–O17 | 3.436 | 1 | 0.041 | 1.89 | 1.55 |
| Cs1–O16 | 3.478 | 1 | 0.041 | 1.91 | 1.57 |
| Cs1–O12 | 3.518 | 1 | 0.034 | 1.93 | 1.58 |
| Cs1–O4 | 3.581 | 1 | 0.038 | 1.93 | 1.65 |
| Cs1–Au3 | 4.069 | 1 | 0.033 | 2.03 | 2.03 |
| Cs1–H11 | 3.176 | 1 | 0.031 | 2.00 | 1.18 |

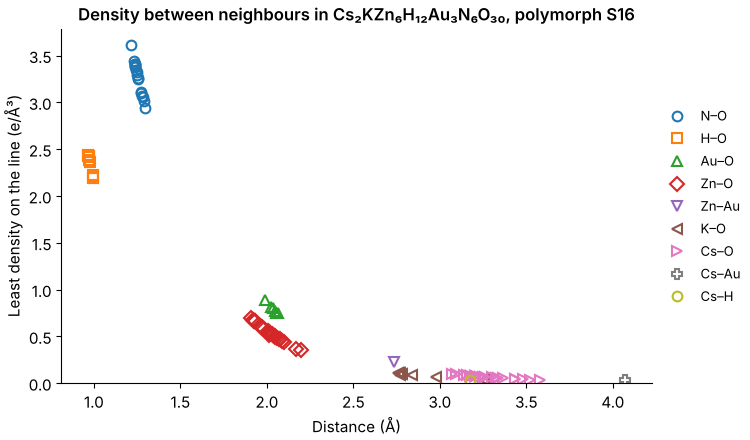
The least electron density on the straight line between each pair of neighbours, against their distance.

This is the density in e/Å³ along the densest contact of each pair of elements, against the share of the way from the first atom to the second.

| Share | N–O, 1.21 Å | H–O, 0.97 Å | Au–O, 1.99 Å | Zn–O, 1.91 Å | Zn–Au, 2.73 Å | K–O, 2.76 Å | Cs–O, 3.07 Å | Cs–Au, 4.07 Å | Cs–H, 3.18 Å |
| --- | --- | --- | --- | --- | --- | --- | --- | --- | --- |
| 0.15 | 16.1 | 2.47 | 83.5 | 45.8 | 17.3 | 4.73 | 15.9 | 4.24 | 13.7 |
| 0.20 | 6.62 | 2.44 | 25 | 22.3 | 5.2 | 3.33 | 4.13 | 1.52 | 3.56 |
| 0.25 | 4.63 | 2.48 | 12.4 | 9.55 | 1.73 | 1.99 | 1.79 | 0.774 | 1.63 |
| 0.30 | 4.11 | 2.6 | 6.65 | 4.08 | 0.708 | 1.04 | 1.05 | 0.37 | 0.956 |
| 0.35 | 3.86 | 2.78 | 3.52 | 1.9 | 0.371 | 0.512 | 0.614 | 0.168 | 0.551 |
| 0.40 | 3.7 | 3.03 | 1.94 | 1.05 | 0.255 | 0.254 | 0.344 | 0.0764 | 0.302 |
| 0.45 | 3.62 | 3.36 | 1.22 | 0.749 | 0.229 | 0.141 | 0.193 | 0.041 | 0.161 |
| 0.50 | 3.63 | 3.77 | 0.932 | 0.703 | 0.261 | 0.106 | 0.12 | 0.0329 | 0.0859 |
| 0.55 | 3.75 | 4.27 | 0.902 | 0.819 | 0.355 | 0.124 | 0.0999 | 0.0429 | 0.0486 |
| 0.60 | 3.99 | 4.85 | 1.06 | 1.09 | 0.566 | 0.196 | 0.128 | 0.0746 | 0.0333 |
| 0.65 | 4.34 | 5.5 | 1.43 | 1.57 | 1.02 | 0.351 | 0.22 | 0.148 | 0.0313 |
| 0.70 | 4.8 | 6.29 | 2.05 | 2.32 | 2.06 | 0.667 | 0.428 | 0.317 | 0.0429 |
| 0.75 | 5.43 | 7.83 | 3.02 | 3.44 | 4.45 | 1.32 | 0.895 | 0.77 | 0.0755 |
| 0.80 | 6.98 | 13 | 4.4 | 4.99 | 9.79 | 2.59 | 1.91 | 2.15 | 0.146 |
| 0.85 | 14.8 | 33.8 | 6.16 | 6.95 | 22.8 | 4.85 | 3.96 | 6.72 | 0.302 |

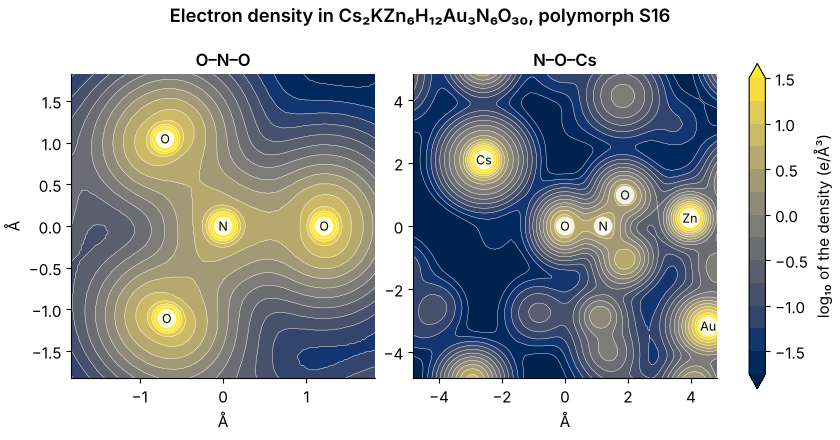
The density of all electrons in planes through O–N–O and N–O–Cs, with contours a quarter of a decade apart. Atoms within 0.35 Å of a plane are labelled.

The electron localisation function, ELF, is near 1 where electrons pair, 0.5 in a uniform gas, and near 0 between closed shells. It was found from the smooth valence orbitals on a grid of 50×54×70 points, so it is only qualitative near a nucleus, and means nothing inside the cores. These are its values along the same lines.

| Share | N–O | H–O | Au–O | Zn–O | Zn–Au | K–O | Cs–O | Cs–Au | Cs–H |
| --- | --- | --- | --- | --- | --- | --- | --- | --- | --- |
| 0.25 | 0.58 | 0.96 | 0.59 | 0.03 | 0.15 | 0.87 | 0.90 | 0.90 | 0.90 |
| 0.30 | 0.72 | 0.95 | 0.52 | 0.07 | 0.18 | 0.84 | 0.90 | 0.84 | 0.91 |
| 0.35 | 0.81 | 0.93 | 0.41 | 0.13 | 0.14 | 0.72 | 0.87 | 0.69 | 0.87 |
| 0.40 | 0.85 | 0.91 | 0.29 | 0.16 | 0.11 | 0.37 | 0.75 | 0.28 | 0.82 |
| 0.45 | 0.86 | 0.88 | 0.20 | 0.20 | 0.13 | 0.08 | 0.40 | 0.04 | 0.68 |
| 0.50 | 0.84 | 0.84 | 0.20 | 0.28 | 0.18 | 0.03 | 0.09 | 0.02 | 0.33 |
| 0.55 | 0.81 | 0.78 | 0.33 | 0.47 | 0.25 | 0.09 | 0.04 | 0.07 | 0.08 |
| 0.60 | 0.74 | 0.71 | 0.56 | 0.72 | 0.32 | 0.42 | 0.13 | 0.23 | 0.01 |
| 0.65 | 0.65 | 0.62 | 0.77 | 0.85 | 0.41 | 0.78 | 0.50 | 0.35 | 0.02 |
| 0.70 | 0.54 | 0.52 | 0.83 | 0.86 | 0.51 | 0.88 | 0.81 | 0.38 | 0.03 |
| 0.75 | 0.41 | 0.41 | 0.80 | 0.83 | 0.59 | 0.92 | 0.90 | 0.44 | 0.20 |

| Pair | Mean ELF where the density is least |
| --- | --- |
| N–O | 0.86 |
| H–O | 0.97 |
| Au–O | 0.24 |
| Zn–O | 0.18 |
| Zn–Au | 0.13 |
| K–O | 0.02 |
| Cs–O | 0.03 |
| Cs–Au | 0.02 |
| Cs–H | 0.01 |

Its maxima above 0.6 that lie over 0.45 Å from every nucleus mark bonding pairs, lone pairs, or the closed outer shell of an anion or a cation. One this close to a heavy atom can lie inside its core. In a void with almost no density the function is unreliable. Those over 0.5 Å beyond the nearest atom's covalent radius aren't listed. This is the highest beside each site.

| Nearest site | ELF | Fractional position | Distance (Å) | Next nearest | Its distance (Å) |
| --- | --- | --- | --- | --- | --- |
| O9 | 0.92 | 0.720 0.000 0.314 | 0.60 | N6 | 1.53 |
| O15 | 0.92 | 0.980 0.315 0.543 | 0.58 | N1 | 1.53 |
| O8 | 0.92 | 0.420 0.648 0.571 | 0.66 | N3 | 1.57 |
| O14 | 0.92 | 0.700 0.130 0.429 | 0.62 | N6 | 1.53 |
| O10 | 0.92 | 0.220 0.000 0.557 | 0.66 | N5 | 1.61 |
| O12 | 0.92 | 0.940 0.722 0.314 | 0.65 | N2 | 1.59 |
| O21 | 0.92 | 0.400 0.000 0.429 | 0.59 | N5 | 1.55 |
| O24 | 0.92 | 0.540 0.389 0.243 | 0.63 | N6 | 1.56 |
| O17 | 0.92 | 0.240 0.556 0.643 | 0.62 | N3 | 1.62 |
| O18 | 0.92 | 0.840 0.037 0.643 | 0.63 | N4 | 1.49 |
| O16 | 0.92 | 0.240 0.519 0.471 | 0.65 | N2 | 1.60 |
| O23 | 0.92 | 0.040 0.370 0.686 | 0.59 | N1 | 1.55 |
| O7 | 0.92 | 0.960 0.130 0.800 | 0.57 | N4 | 1.51 |
| O20 | 0.92 | 0.280 0.370 0.371 | 0.65 | N2 | 1.58 |
| O11 | 0.92 | 0.740 0.648 0.500 | 0.59 | N1 | 1.61 |
| O22 | 0.92 | 0.620 0.296 0.729 | 0.57 | N4 | 1.50 |
| O13 | 0.92 | 0.040 0.000 0.357 | 0.64 | N5 | 1.64 |
| O19 | 0.92 | 0.320 0.611 0.843 | 0.64 | N3 | 1.57 |
| Cs1 | 0.91 | 0.660 0.630 0.357 | 0.89 | O11 | 2.45 |
| Cs2 | 0.91 | 0.260 0.185 0.629 | 0.88 | O23 | 2.56 |
| O28 | 0.91 | 0.620 0.870 0.700 | 0.66 | H8 | 1.32 |
| O4 | 0.90 | 0.600 0.833 0.114 | 0.61 | H4 | 1.30 |
| O5 | 0.90 | 0.840 0.426 0.229 | 0.61 | H7 | 1.27 |
| O3 | 0.90 | 0.360 0.037 0.829 | 0.65 | H5 | 1.36 |
| O2 | 0.90 | 0.920 0.759 0.786 | 0.63 | H8 | 1.17 |
| O26 | 0.89 | 0.520 0.611 0.029 | 0.59 | H11 | 1.30 |
| O1 | 0.89 | 0.260 0.963 0.100 | 0.59 | H3 | 1.28 |
| O27 | 0.89 | 0.040 0.352 0.943 | 0.55 | H9 | 1.25 |
| O6 | 0.88 | 0.700 0.333 0.000 | 0.58 | H6 | 1.34 |
| K | 0.88 | 0.920 0.852 0.443 | 0.69 | O16 | 2.40 |
| O25 | 0.88 | 0.300 0.333 0.886 | 0.63 | H10 | 1.31 |
| O29 | 0.87 | 0.280 0.167 0.114 | 0.62 | H12 | 1.36 |
| O30 | 0.87 | 0.180 0.537 0.000 | 0.58 | Zn5 | 1.47 |
| N6 | 0.86 | 0.660 0.130 0.286 | 0.56 | O9 | 0.69 |
| N5 | 0.86 | 0.280 0.000 0.400 | 0.56 | O21 | 0.70 |
| N2 | 0.85 | 0.140 0.556 0.400 | 0.54 | O16 | 0.71 |
| N3 | 0.85 | 0.400 0.630 0.671 | 0.52 | O8 | 0.71 |
| N1 | 0.85 | 0.840 0.556 0.571 | 0.61 | O11 | 0.68 |
| N4 | 0.85 | 0.760 0.204 0.743 | 0.52 | O22 | 0.77 |
| Au3 | 0.65 | 0.160 0.722 0.057 | 0.51 | O30 | 1.72 |
| Au2 | 0.65 | 0.740 0.889 0.971 | 0.50 | O4 | 1.69 |
| Au1 | 0.65 | 0.000 0.093 0.057 | 0.50 | O1 | 1.72 |

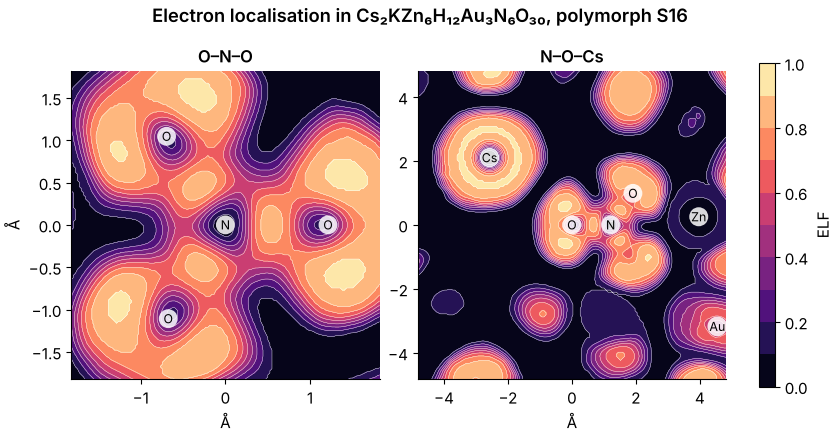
The electron localisation function of the valence electrons in planes through O–N–O and N–O–Cs. Atoms within 0.35 Å of a plane are labelled, and values inside their cores mean nothing. Any specks or ragged edges where the density is low are numerical noise.

VASP averages an electron's electrostatic energy in the smooth density over a small sphere round each nucleus. Between atoms of one element, a lower energy tends to bind the core electrons more tightly. It isn't a core level, which also feels exchange and correlation, and the true shape of the atom's own shells inside its sphere. So calculated core levels can split by more or less. These are VASP's values in eV, with the atoms in order of atomic number.

```
 average (electrostatic) potential at core
       1 -37.0047       2 -37.0140       3 -37.1746       4 -37.1534       5 -37.0009
       6 -36.9919       7 -37.1737       8 -37.0257       9 -36.6732      10 -37.0439
      11 -37.1265      12 -36.8908      13-130.5722      14-130.8745      15-131.2742
      16-130.6763      17-130.7917      18-130.9899      19-123.3609      20-122.4752
      21-122.0560      22-122.5103      23-122.2609      24-122.9874      25-122.8803
      26-123.5532      27-123.2095      28-122.9704      29-122.7358      30-123.1040
      31-122.9907      32-123.1061      33-122.6830      34-123.0458      35-123.5249
      36-122.8270      37-123.7141      38-123.2647      39-122.9869      40-122.8479
      41-122.6949      42-123.3627      43-122.0063      44-122.1225      45-121.6880
      46-123.1781      47-122.1002      48-121.8193      49 -83.0362      50 -70.4563
      51 -70.3391      52 -70.4570      53 -70.3781      54 -70.0902      55 -70.7311
      56 -75.1641      57 -74.9185      58 -96.6681      59 -96.5063      60 -96.3233
```

| Site | Energy at the core (eV) | Below the element's mean (eV) | Madelung potential of the Bader charges (V) | Of the nominal charges (V) |
| --- | --- | --- | --- | --- |
| Cs1 | -75.164 | +0.12 | -6.51 | -8.39 |
| Cs2 | -74.918 | -0.12 | -6.70 | -8.53 |
| K | -83.036 | 0.00 | -6.92 | -9.32 |
| Zn1 | -70.456 | +0.05 | -14.48 | -23.27 |
| Zn2 | -70.339 | -0.07 | -15.98 | -26.61 |
| Zn3 | -70.457 | +0.05 | -15.33 | -25.75 |
| Zn4 | -70.378 | -0.03 | -14.82 | -24.55 |
| Zn5 | -70.090 | -0.32 | -15.97 | -26.69 |
| Zn6 | -70.731 | +0.32 | -14.76 | -24.51 |
| H1 | -37.005 | -0.02 | -14.05 | -22.90 |
| H2 | -37.014 | -0.01 | -13.43 | -22.02 |
| H3 | -37.175 | +0.15 | -13.69 | -23.80 |
| H4 | -37.153 | +0.13 | -13.76 | -25.51 |
| H5 | -37.001 | -0.02 | -14.20 | -24.67 |
| H6 | -36.992 | -0.03 | -13.68 | -21.91 |
| H7 | -37.174 | +0.15 | -13.27 | -20.53 |
| H8 | -37.026 | 0.00 | -14.42 | -23.71 |
| H9 | -36.673 | -0.35 | -14.49 | -24.69 |
| H10 | -37.044 | +0.02 | -13.72 | -23.11 |
| H11 | -37.127 | +0.10 | -14.60 | -25.88 |
| H12 | -36.891 | -0.13 | -14.35 | -23.22 |
| Au1 | -96.668 | +0.17 | -4.39 | -10.03 |
| Au2 | -96.506 | +0.01 | -4.83 | -11.12 |
| Au3 | -96.323 | -0.18 | -6.00 | -13.03 |
| N1 | -130.572 | -0.29 | -15.68 | -62.12 |
| N2 | -130.875 | +0.01 | -15.14 | -61.86 |
| N3 | -131.274 | +0.41 | -15.13 | -64.04 |
| N4 | -130.676 | -0.19 | -15.49 | -62.11 |
| N5 | -130.792 | -0.07 | -14.99 | -62.99 |
| N6 | -130.990 | +0.13 | -15.25 | -64.24 |
| O1 | -123.361 | +0.56 | +15.17 | +24.32 |
| O2 | -122.475 | -0.33 | +16.26 | +26.17 |
| O3 | -122.056 | -0.75 | +17.69 | +25.08 |
| O4 | -122.510 | -0.29 | +15.73 | +24.06 |
| O5 | -122.261 | -0.54 | +17.73 | +27.57 |
| O6 | -122.987 | +0.19 | +17.21 | +26.73 |
| O7 | -122.880 | +0.08 | +9.13 | +38.54 |
| O8 | -123.553 | +0.75 | +7.28 | +37.44 |
| O9 | -123.210 | +0.41 | +8.69 | +36.23 |
| O10 | -122.970 | +0.17 | +7.50 | +36.92 |
| O11 | -122.736 | -0.07 | +9.35 | +36.64 |
| O12 | -123.104 | +0.30 | +7.97 | +37.32 |
| O13 | -122.991 | +0.19 | +10.15 | +38.00 |
| O14 | -123.106 | +0.30 | +7.97 | +35.61 |
| O15 | -122.683 | -0.12 | +7.22 | +38.65 |
| O16 | -123.046 | +0.24 | +8.17 | +38.22 |
| O17 | -123.525 | +0.72 | +8.53 | +35.54 |
| O18 | -122.827 | +0.02 | +8.17 | +36.38 |
| O19 | -123.714 | +0.91 | +10.16 | +35.53 |
| O20 | -123.265 | +0.46 | +9.39 | +37.99 |
| O21 | -122.987 | +0.18 | +8.77 | +36.57 |
| O22 | -122.848 | +0.05 | +9.69 | +39.44 |
| O23 | -122.695 | -0.11 | +8.67 | +37.26 |
| O24 | -123.363 | +0.56 | +9.18 | +35.50 |
| O25 | -122.006 | -0.80 | +17.52 | +24.89 |
| O26 | -122.123 | -0.68 | +17.03 | +24.58 |
| O27 | -121.688 | -1.11 | +17.63 | +24.90 |
| O28 | -123.178 | +0.38 | +20.85 | +29.58 |
| O29 | -122.100 | -0.70 | +18.51 | +26.09 |
| O30 | -121.819 | -0.98 | +12.92 | +19.76 |

The Madelung potentials are Ewald sums over point charges at the other nuclei. A higher one binds electrons more tightly, but it leaves out the atom's own charge and the shapes of its neighbours, so it need not follow small shifts. Their energy, E = ½ Σ qV, is -5.77 eV per atom with the Bader charges and -37.29 with the nominal ones.

## Thermal expansion and heat capacity of polymorph S16

The phonons here are calculated in the learned interatomic potential that was used for the structure search.

A harmonic crystal doesn't expand. A real one does because its frequencies change with strain, so that straining it can lower the phonons' free energy at the cost of some elastic energy. Two routes are taken. The first expands to first order about the static structure, which gives every direction. The second finds the least of the free energy over several volumes, which also gives the bulk modulus against temperature, but it keeps the static shape of the cell at each volume. Neither includes the change of frequency that the phonons' own amplitudes bring.

### Polymorph S16

The structure (P1, 60 atoms) was taken from DFT and relaxed again in the learned potential, since phonons need a structure at rest in the forces that are used. Its volume went from 12.390 to 12.734 Å³ per atom, a change of 2.8%, and the furthest that an atom moved within the cell was 0.262 Å. The conventional cell is then a = 8.310, b = 9.118 and c = 11.514 Å, with α = 77.5°, β = 86.0° and γ = 63.8°.

The force constants come from moving each of the 60 atoms of the primitive cell by ±0.02 Å along three axes, in a supercell of 3180 atoms whose shortest repeat is 36.8 Å. On a mesh of 8×8×6 wave vectors, which avoids Γ, the frequencies reach 113.79 THz and average 20.70 THz. The lowest is 0.09 THz, so none is imaginary.

The mesh's modes are spread as follows, per atom of the crystal. Each mode is divided among the elements by their shares of its kinetic energy.

| Frequency (THz) | All | H | N | O | K | Zn | Cs | Au |
| --- | --- | --- | --- | --- | --- | --- | --- | --- |
| 0.00 to 3.79 | 0.8024 | 0.0043 | 0.0470 | 0.3586 | 0.0275 | 0.1344 | 0.0981 | 0.1326 |
| 3.79 to 7.59 | 0.4642 | 0.0101 | 0.0162 | 0.2985 | 0.0224 | 0.1048 | 0.0019 | 0.0105 |
| 7.59 to 11.38 | 0.1833 | 0.0085 | 0.0045 | 0.1426 | 0.0001 | 0.0267 | 0.0000 | 0.0009 |
| 11.38 to 15.17 | 0.1833 | 0.0097 | 0.0004 | 0.1483 | 0.0000 | 0.0235 | 0.0000 | 0.0015 |
| 15.17 to 18.97 | 0.2000 | 0.0520 | 0.0002 | 0.1342 | 0.0000 | 0.0097 | 0.0000 | 0.0038 |
| 18.97 to 22.76 | 0.2333 | 0.0508 | 0.0101 | 0.1714 | 0.0000 | 0.0004 | 0.0000 | 0.0006 |
| 22.76 to 26.55 | 0.2000 | 0.0592 | 0.0782 | 0.0623 | 0.0000 | 0.0002 | 0.0000 | 0.0000 |
| 26.55 to 30.35 | 0.1000 | 0.0914 | 0.0016 | 0.0068 | 0.0000 | 0.0002 | 0.0000 | 0.0000 |
| 30.35 to 34.14 | 0.1839 | 0.0785 | 0.0033 | 0.1020 | 0.0000 | 0.0001 | 0.0000 | 0.0000 |
| 34.14 to 37.93 | 0.0327 | 0.0306 | 0.0003 | 0.0018 | 0.0000 | 0.0000 | 0.0000 | 0.0000 |
| 37.93 to 41.73 | 0.0972 | 0.0009 | 0.0665 | 0.0297 | 0.0000 | 0.0000 | 0.0000 | 0.0000 |
| 41.73 to 45.52 | 0.0854 | 0.0006 | 0.0595 | 0.0253 | 0.0000 | 0.0000 | 0.0000 | 0.0000 |
| 45.52 to 49.31 | 0.0174 | 0.0001 | 0.0118 | 0.0054 | 0.0000 | 0.0000 | 0.0000 | 0.0000 |
| 49.31 to 53.11 | 0.0167 | 0.0154 | 0.0002 | 0.0011 | 0.0000 | 0.0000 | 0.0000 | 0.0000 |
| 94.83 to 98.62 | 0.0129 | 0.0121 | 0.0000 | 0.0008 | 0.0000 | 0.0000 | 0.0000 | 0.0000 |
| 98.62 to 102.42 | 0.0537 | 0.0504 | 0.0000 | 0.0033 | 0.0000 | 0.0000 | 0.0000 | 0.0000 |
| 106.21 to 110.00 | 0.0333 | 0.0314 | 0.0000 | 0.0020 | 0.0000 | 0.0000 | 0.0000 | 0.0000 |
| 110.00 to 113.80 | 0.1000 | 0.0941 | 0.0000 | 0.0059 | 0.0000 | 0.0000 | 0.0000 | 0.0000 |

#### Heat capacity and entropy

With x = hν/kT, a mode adds k·x²eˣ/(eˣ − 1)² to the heat capacity, k[x/(eˣ − 1) − ln(1 − e⁻ˣ)] to the entropy, and hν/2 + kT ln(1 − e⁻ˣ) to the free energy. These are averaged over the mesh, and given per atom. The mean square frequency is 1125.82 THz², which corresponds to a Debye temperature of (h/k)·√(5⟨ν²⟩/3) = 2079 K.

| T (K) | Free energy (meV) | Energy (meV) | Entropy (k) | Cv (k) | Cv (J/(g K)) |
| --- | --- | --- | --- | --- | --- |
| 0 | 128.40 | 128.40 | 0.0000 | 0.0000 | 0.0000 |
| 30 | 128.23 | 128.75 | 0.2020 | 0.3502 | 0.0937 |
| 40 | 128.00 | 129.12 | 0.3243 | 0.5049 | 0.1351 |
| 50 | 127.67 | 129.61 | 0.4520 | 0.6409 | 0.1715 |
| 75 | 126.35 | 131.29 | 0.7638 | 0.8967 | 0.2400 |
| 100 | 124.40 | 133.42 | 1.0473 | 1.0738 | 0.2874 |
| 125 | 121.86 | 135.89 | 1.3022 | 1.2117 | 0.3243 |
| 150 | 118.80 | 138.63 | 1.5337 | 1.3292 | 0.3557 |
| 200 | 111.29 | 144.80 | 1.9447 | 1.5320 | 0.4100 |
| 250 | 102.11 | 151.79 | 2.3058 | 1.7066 | 0.4567 |
| 300 | 91.47 | 159.47 | 2.6306 | 1.8573 | 0.4970 |
| 350 | 79.49 | 167.76 | 2.9268 | 1.9862 | 0.5315 |
| 400 | 66.28 | 176.56 | 3.1994 | 2.0956 | 0.5608 |
| 450 | 51.95 | 185.80 | 3.4517 | 2.1880 | 0.5855 |
| 500 | 36.56 | 195.40 | 3.6864 | 2.2662 | 0.6064 |
| 600 | 2.93 | 215.48 | 4.1111 | 2.3891 | 0.6393 |
| 700 | −34.15 | 236.48 | 4.4865 | 2.4803 | 0.6637 |
| 800 | −74.28 | 258.17 | 4.8225 | 2.5504 | 0.6825 |
| 900 | −117.17 | 280.40 | 5.1262 | 2.6062 | 0.6974 |
| 1000 | −162.56 | 303.06 | 5.4032 | 2.6519 | 0.7097 |

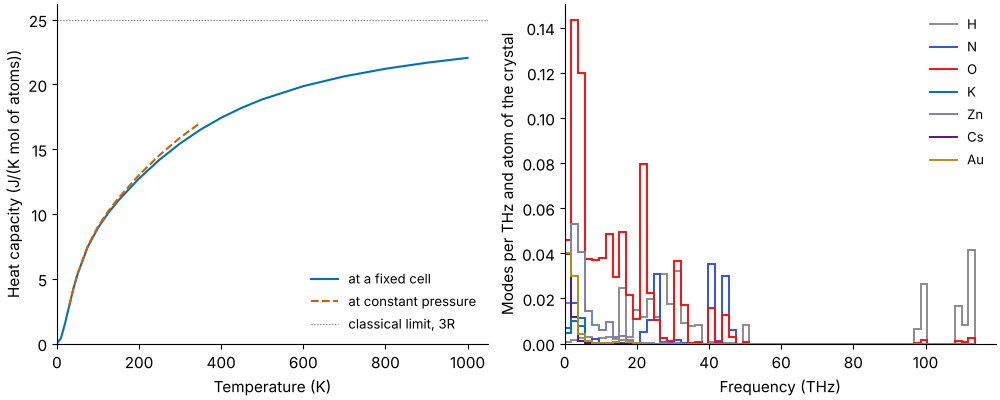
The lattice's heat capacity in S16 (left), and the density of the phonons from which it comes, divided among the elements by their shares of each mode's kinetic energy (right). The curve at constant pressure ends before the strain from warming passes 1.7% in the mean or 3% in one direction.

#### Stiffness

The cell was strained by ±0.6% in each of the six Voigt directions, with shears as engineering strains, and its atoms were relaxed each time. x, y and z are the Cartesian axes in which the conventional cell's unit vectors are a = (1.000, 0.000, −0.004), b = (0.441, 0.897, −0.012), c = (0.073, 0.219, 0.973). Stresses are in GPa, and positive in tension.

| Strain | xx | yy | zz | yz | xz | xy | Energy (meV/atom) | Largest shift (Å) |
| --- | --- | --- | --- | --- | --- | --- | --- | --- |
| +xx | 0.255 | 0.126 | 0.083 | 0.008 | −0.001 | 0.004 | 0.061 | 0.020 |
| −xx | −0.263 | −0.130 | −0.088 | −0.008 | 0.001 | −0.003 | 0.062 | 0.019 |
| +yy | 0.125 | 0.245 | 0.077 | 0.028 | 0.017 | 0.004 | 0.059 | 0.105 |
| −yy | −0.130 | −0.262 | −0.081 | −0.028 | −0.018 | −0.007 | 0.061 | 0.082 |
| +zz | 0.084 | 0.078 | 0.159 | 0.031 | 0.016 | 0.007 | 0.038 | 0.029 |
| −zz | −0.087 | −0.079 | −0.166 | −0.031 | −0.017 | −0.006 | 0.039 | 0.029 |
| +yz | 0.008 | 0.028 | 0.031 | 0.037 | −0.003 | 0.001 | 0.009 | 0.025 |
| −yz | −0.009 | −0.028 | −0.031 | −0.037 | 0.002 | 0.000 | 0.009 | 0.023 |
| +xz | −0.001 | 0.018 | 0.016 | −0.002 | 0.050 | 0.010 | 0.012 | 0.022 |
| −xz | 0.000 | −0.018 | −0.017 | 0.003 | −0.049 | −0.009 | 0.012 | 0.023 |
| +xy | 0.003 | 0.004 | 0.006 | 0.001 | 0.010 | 0.046 | 0.011 | 0.037 |
| −xy | −0.004 | −0.005 | −0.007 | 0.000 | −0.010 | −0.046 | 0.011 | 0.036 |

Each column of the stiffness is the difference between two such stresses over 0.012. So C₁₁ = (0.255 − (−0.263))/0.012 = 43.2 GPa. Making the matrix symmetric and giving it the relaxed structure's symmetry changes no entry by more than 0.1 GPa.

| C (GPa) | xx | yy | zz | yz | xz | xy |
| --- | --- | --- | --- | --- | --- | --- |
| xx | 43.2 | 21.3 | 14.3 | 1.4 | −0.1 | 0.6 |
| yy | 21.3 | 42.3 | 13.1 | 4.7 | 3.0 | 0.8 |
| zz | 14.3 | 13.1 | 27.1 | 5.2 | 2.8 | 1.1 |
| yz | 1.4 | 4.7 | 5.2 | 6.1 | −0.4 | 0.1 |
| xz | −0.1 | 3.0 | 2.8 | −0.4 | 8.3 | 1.6 |
| xy | 0.6 | 0.8 | 1.1 | 0.1 | 1.6 | 7.6 |

Its least eigenvalue is 4.0 GPa, so it resists every strain. Its inverse is the compliance S, and one over the sum of S's upper left nine entries is the static bulk modulus under even pressure, 17.1 GPa.

#### Grüneisen parameters

The force constants were calculated again in each of the twelve strained cells. A mode with eigenvector e and angular frequency ω then has γᵢ = −⟨e|∂D/∂εᵢ|e⟩/(2ω²) = −∂ln ω/∂εᵢ, where D is the dynamical matrix, and its volume parameter is the mean of γ along x, y and z. The optical modes at Γ are these. Modes within 0.005 THz share their mean. No separate long-range electric term is added to the phonons, so the splitting of longitudinal from transverse optical modes is missing at Γ and rough near it.

| Mode | THz | Mostly | γ xx | γ yy | γ zz | γ volume |
| --- | --- | --- | --- | --- | --- | --- |
| 4 | 0.76 | O 47% | 4.14 | −0.66 | 4.02 | 2.50 |
| 5 | 0.83 | Cs 62% | 5.43 | 2.97 | 7.16 | 5.19 |
| 6 | 0.86 | Cs 39% | 0.45 | 2.90 | −0.88 | 0.82 |
| 7 | 1.10 | Cs 45% | 1.89 | 1.59 | 1.32 | 1.60 |
| 8 | 1.22 | Cs 37% | 2.94 | 3.44 | 4.04 | 3.47 |
| 9 | 1.29 | Au 34% | 0.21 | 2.49 | 2.39 | 1.70 |
| 10 | 1.38 | Cs 41% | 0.03 | 2.28 | 1.94 | 1.42 |
| 11 | 1.41 | Cs 30% | 1.67 | 1.49 | 1.87 | 1.68 |
| 12 | 1.49 | Au 46% | 1.30 | 1.75 | 0.49 | 1.18 |
| 13 | 1.61 | O 44% | 0.79 | 1.62 | 1.65 | 1.35 |
| 14 | 1.64 | Au 59% | 0.57 | 2.22 | 0.74 | 1.18 |
| 15 | 1.71 | O 48% | 1.29 | 2.41 | 0.96 | 1.55 |
| 16 | 1.73 | Au 29% | 1.02 | 1.93 | 1.43 | 1.46 |
| 17 | 1.77 | O 34% | −0.36 | 0.57 | 0.91 | 0.37 |
| 18 | 1.93 | O 31% | 0.46 | 0.40 | 0.94 | 0.60 |
| 19 | 2.01 | Au 36% | 0.47 | 0.78 | 0.59 | 0.62 |
| 20 | 2.07 | O 48% | 1.32 | 1.23 | 1.44 | 1.33 |
| 21 | 2.12 | Zn 34% | 1.10 | 1.13 | 1.09 | 1.11 |
| 22 | 2.14 | Au 31% | 1.24 | 2.73 | 1.07 | 1.68 |
| 23 | 2.22 | O 42% | 0.22 | 0.01 | 0.16 | 0.13 |
| 24 | 2.26 | O 42% | 0.98 | 2.12 | 0.89 | 1.33 |
| 25 | 2.29 | O 40% | 0.47 | 0.59 | 0.34 | 0.47 |
| 26 | 2.34 | O 37% | 0.50 | 0.71 | 0.00 | 0.40 |
| 27 | 2.36 | O 59% | 0.98 | 4.96 | 1.86 | 2.60 |
| 28 | 2.47 | O 51% | 1.21 | 1.13 | 0.74 | 1.03 |
| 29 | 2.52 | O 60% | 1.26 | 1.90 | 0.75 | 1.30 |
| 30 | 2.62 | O 57% | 1.28 | 0.47 | 0.33 | 0.69 |
| 31 | 2.72 | O 50% | 0.79 | 0.54 | 0.53 | 0.62 |
| 32 | 2.75 | O 54% | 1.05 | 0.75 | 1.36 | 1.05 |
| 33 | 2.79 | O 53% | 1.23 | 1.13 | 0.03 | 0.80 |
| 34 | 2.88 | O 67% | 1.83 | 2.90 | 2.10 | 2.28 |
| 35 | 2.92 | O 64% | 1.52 | 1.36 | 0.72 | 1.20 |
| 36 | 3.03 | O 55% | 0.51 | 0.54 | −0.39 | 0.22 |
| 37 | 3.10 | O 62% | 0.66 | 1.16 | 1.12 | 0.98 |
| 38 | 3.16 | O 65% | 1.66 | 1.22 | 0.84 | 1.24 |
| 39 | 3.23 | O 50% | 0.58 | 1.32 | 0.40 | 0.77 |
| 40 | 3.26 | O 66% | 1.45 | 0.71 | 0.97 | 1.04 |
| 41 | 3.33 | O 62% | 1.47 | 0.80 | 0.75 | 1.01 |
| 42 | 3.38 | O 76% | 1.55 | −0.89 | 0.34 | 0.33 |
| 43 | 3.42 | O 56% | 1.23 | 2.03 | 1.42 | 1.56 |
| 44 | 3.49 | O 66% | 1.65 | 1.58 | 1.08 | 1.43 |
| 45 | 3.55 | O 54% | 0.71 | 0.95 | 1.45 | 1.04 |
| 46 | 3.62 | O 69% | 1.08 | 1.45 | 1.38 | 1.30 |
| 47 | 3.63 | O 61% | 0.83 | 0.51 | 0.49 | 0.61 |
| 48 | 3.76 | O 64% | 1.01 | 1.73 | 1.03 | 1.25 |
| 49 | 3.83 | O 67% | 1.12 | 0.71 | 0.84 | 0.89 |
| 50 | 3.86 | O 65% | 1.17 | 0.83 | 1.32 | 1.11 |
| 51 | 4.00 | O 78% | 1.27 | 1.06 | 0.98 | 1.10 |
| 52 | 4.09 | O 51% | 1.22 | 0.94 | 0.39 | 0.85 |
| 53 | 4.10 | O 54% | 1.83 | 2.11 | 0.70 | 1.55 |
| 54 | 4.16 | O 65% | 1.21 | 1.14 | 0.33 | 0.89 |
| 55 | 4.19 | O 53% | 1.16 | 1.02 | 0.79 | 0.99 |
| 56 | 4.21 | O 54% | 0.83 | 1.18 | 1.25 | 1.09 |
| 57 | 4.31 | O 67% | 1.16 | 1.21 | 0.93 | 1.10 |
| 58 | 4.49 | O 54% | 1.49 | 1.55 | 1.23 | 1.42 |
| 59 | 4.59 | O 63% | 0.89 | 0.72 | 0.69 | 0.77 |
| 60 | 4.63 | O 80% | 0.67 | 0.82 | 1.24 | 0.91 |
| 61 | 4.73 | O 60% | 1.35 | 0.84 | 1.65 | 1.28 |
| 62 | 4.87 | O 62% | 1.16 | 1.62 | 1.41 | 1.40 |
| 63 | 4.98 | O 61% | 0.93 | 0.98 | 0.93 | 0.95 |
| 64 | 5.09 | O 68% | 0.17 | 1.21 | 0.70 | 0.69 |
| 65 | 5.11 | O 70% | 1.09 | 0.96 | 1.27 | 1.11 |
| 66 | 5.15 | O 63% | 1.04 | 0.71 | 1.29 | 1.01 |
| 67 | 5.20 | O 74% | 1.68 | 0.89 | 1.42 | 1.33 |
| 68 | 5.35 | O 61% | 1.15 | 0.84 | 0.78 | 0.92 |
| 69 | 5.59 | O 76% | 1.18 | 0.73 | 1.17 | 1.03 |
| 70 | 5.62 | Zn 47% | 1.09 | −0.24 | 1.32 | 0.72 |
| 71 | 5.89 | O 71% | −0.06 | 1.02 | 0.66 | 0.54 |
| 72 | 6.06 | O 75% | 0.35 | 0.20 | 0.90 | 0.48 |
| 73 | 6.26 | O 62% | 0.08 | 0.04 | 0.67 | 0.26 |
| 74 | 6.75 | O 52% | 0.79 | 0.65 | 0.32 | 0.59 |
| 75 | 6.86 | O 64% | 0.39 | 0.74 | 0.52 | 0.55 |
| 76 | 7.31 | O 79% | 0.43 | 0.99 | 0.56 | 0.66 |
| 77 | 7.68 | O 66% | 0.68 | 1.21 | 0.82 | 0.90 |
| 78 | 8.03 | O 86% | 0.45 | 0.41 | 0.22 | 0.36 |
| 79 | 8.57 | O 67% | 0.21 | 1.29 | 1.02 | 0.84 |
| 80 | 8.80 | O 83% | 0.82 | 1.30 | 0.59 | 0.90 |
| 81 | 9.21 | O 77% | 1.04 | 0.91 | 0.34 | 0.76 |
| 82 | 9.41 | O 67% | 0.87 | 0.44 | 0.49 | 0.60 |
| 83 | 9.90 | O 86% | 0.87 | 0.57 | 0.17 | 0.54 |
| 84 | 10.08 | O 81% | 0.69 | 0.26 | 0.13 | 0.36 |
| 85 | 10.50 | O 82% | 0.95 | 0.62 | 0.28 | 0.61 |
| 86 | 10.85 | O 85% | 1.52 | 0.17 | 0.07 | 0.59 |
| 87 | 11.03 | O 75% | 1.23 | −0.28 | 0.15 | 0.37 |
| 88 | 11.56 | O 82% | 0.29 | 1.07 | 0.30 | 0.55 |
| 89 | 11.62 | O 73% | 0.54 | 0.70 | 0.46 | 0.57 |
| 90 | 11.66 | O 84% | 0.52 | 0.26 | 0.41 | 0.40 |
| 91 | 12.01 | O 81% | 0.67 | 0.85 | 0.56 | 0.69 |
| 92 | 12.28 | O 78% | 0.33 | 0.44 | 0.32 | 0.36 |
| 93 | 12.55 | O 77% | 0.73 | 0.87 | 0.84 | 0.81 |
| 94 | 12.76 | O 78% | 0.82 | 0.53 | 0.41 | 0.59 |
| 95 | 13.33 | O 86% | 0.21 | 0.81 | 0.29 | 0.44 |
| 96 | 13.39 | O 77% | 0.42 | 0.67 | 0.45 | 0.51 |
| 97 | 13.67 | O 88% | 0.00 | 0.44 | 0.38 | 0.27 |
| 98 | 15.02 | O 87% | 0.47 | −0.06 | −0.24 | 0.06 |
| 99 | 15.22 | H 72% | −0.16 | −0.65 | −0.15 | −0.32 |
| 100 | 15.45 | O 81% | 0.57 | 0.37 | 0.10 | 0.35 |
| 101 | 15.65 | O 81% | 0.50 | 0.39 | 0.02 | 0.30 |
| 102 | 15.86 | O 86% | 0.47 | 0.43 | 0.17 | 0.36 |
| 103 | 15.91 | O 78% | 0.62 | 0.45 | 0.15 | 0.41 |
| 104 | 16.24 | O 86% | 0.15 | 0.44 | 0.02 | 0.21 |
| 105 | 16.43 | H 71% | 0.14 | 2.86 | 0.34 | 1.11 |
| 106 | 16.64 | H 61% | 0.12 | 0.19 | 0.17 | 0.16 |
| 107 | 17.00 | O 66% | 0.16 | 0.36 | 0.08 | 0.20 |
| 108 | 17.23 | O 81% | 0.75 | 0.90 | −0.01 | 0.54 |
| 109 | 17.45 | O 78% | 0.55 | 0.17 | 0.01 | 0.24 |
| 110 | 17.64 | O 86% | 0.90 | −0.06 | 0.17 | 0.34 |
| 111 | 19.77 | H 76% | 0.56 | 0.78 | 0.37 | 0.57 |
| 112 | 19.87 | H 80% | 0.55 | 0.82 | 0.19 | 0.52 |
| 113 | 20.20 | O 80% | 0.26 | 0.71 | 0.13 | 0.37 |
| 114 | 20.98 | H 89% | 0.20 | 1.46 | 0.36 | 0.67 |
| 115 | 21.17 | O 80% | 0.10 | 0.12 | 0.02 | 0.08 |
| 116 | 21.44 | O 83% | 0.09 | 0.17 | 0.04 | 0.10 |
| 117 | 21.47 | O 89% | 0.07 | 0.01 | 0.02 | 0.03 |
| 118 | 21.55 | O 94% | 0.03 | 0.03 | 0.10 | 0.06 |
| 119 | 21.71 | O 94% | 0.01 | 0.06 | 0.05 | 0.04 |
| 120 | 21.81 | O 94% | −0.01 | 0.06 | 0.01 | 0.02 |
| 121 | 21.95 | O 88% | 0.15 | 0.00 | 0.06 | 0.07 |
| 122 | 22.08 | O 89% | 0.12 | 0.05 | 0.10 | 0.09 |
| 123 | 22.22 | O 94% | 0.08 | −0.12 | −0.07 | −0.04 |
| 124 | 22.69 | O 93% | 0.04 | 0.00 | 0.19 | 0.07 |
| 125 | 22.91 | O 79% | 0.13 | −0.01 | 0.11 | 0.08 |
| 126 | 22.92 | H 61% | 0.23 | 0.05 | 0.11 | 0.13 |
| 127 | 23.26 | H 83% | −0.15 | −0.13 | 0.06 | −0.07 |
| 128 | 23.39 | O 91% | 0.12 | 0.08 | 0.13 | 0.11 |
| 129 | 24.31 | H 65% | −0.19 | 0.15 | 0.10 | 0.02 |
| 130 | 24.42 | N 74% | 0.02 | −0.05 | 0.03 | 0.00 |
| 131 | 24.71 | N 76% | −0.03 | 0.04 | −0.02 | 0.00 |
| 132 | 24.84 | N 69% | 0.00 | 0.03 | −0.11 | −0.03 |
| 133 | 24.87 | N 69% | −0.04 | 0.12 | 0.01 | 0.03 |
| 134 | 25.09 | N 73% | 0.06 | 0.01 | 0.07 | 0.05 |
| 135 | 25.28 | N 60% | −0.03 | 0.00 | 0.05 | 0.01 |
| 136 | 25.87 | H 83% | −0.02 | −0.58 | −0.37 | −0.32 |
| 137 | 26.72 | H 88% | −0.66 | 0.94 | 0.52 | 0.26 |
| 138 | 27.07 | H 87% | 0.40 | 0.27 | 0.60 | 0.42 |
| 139 | 28.24 | H 96% | 1.56 | −0.03 | 0.72 | 0.75 |
| 140 | 28.38 | H 93% | 0.12 | −0.11 | 0.28 | 0.10 |
| 141 | 28.56 | H 92% | 0.37 | −0.43 | −0.20 | −0.09 |
| 142 | 29.68 | H 93% | −0.13 | −0.35 | 0.32 | −0.06 |
| 143 | 30.77 | H 90% | −0.23 | 0.07 | 0.06 | −0.03 |
| 144 | 30.91 | H 92% | −0.18 | 0.19 | 0.07 | 0.03 |
| 145 | 31.08 | H 87% | 0.03 | −0.30 | 0.30 | 0.01 |
| 146 | 31.19 | H 91% | −0.14 | 0.38 | 0.14 | 0.13 |
| 147 | 31.75 | O 89% | 0.00 | −0.01 | 0.16 | 0.05 |
| 148 | 31.83 | O 95% | 0.02 | 0.12 | 0.08 | 0.07 |
| 149 | 31.88 | O 98% | 0.05 | −0.06 | 0.00 | 0.00 |
| 150 | 32.08 | O 97% | 0.06 | 0.11 | 0.13 | 0.10 |
| 151 | 32.28 | O 94% | 0.13 | 0.02 | 0.07 | 0.07 |
| 152 | 32.31 | O 95% | 0.13 | 0.10 | 0.09 | 0.11 |
| 153 | 33.00 | H 93% | 0.27 | −0.92 | −0.23 | −0.30 |
| 154 | 34.15 | H 94% | 0.05 | 0.50 | 0.08 | 0.21 |
| 155 | 36.50 | H 93% | −0.03 | 0.12 | 0.18 | 0.09 |
| 156 | 39.87 | N 66% | 0.05 | 0.06 | 0.09 | 0.07 |
| 157 | 40.27 | N 69% | 0.03 | 0.07 | 0.03 | 0.04 |
| 158 | 40.70 | N 69% | 0.04 | 0.02 | 0.02 | 0.03 |
| 159 | 40.85 | N 69% | 0.09 | 0.04 | 0.02 | 0.05 |
| 160 | 41.08 | N 69% | 0.09 | 0.07 | 0.05 | 0.07 |
| 161 | 41.52 | N 69% | 0.09 | 0.09 | 0.09 | 0.09 |
| 162 | 43.66 | N 69% | 0.11 | 0.12 | 0.23 | 0.16 |
| 163 | 44.00 | N 70% | 0.03 | 0.03 | 0.02 | 0.03 |
| 164 | 44.05 | N 70% | 0.06 | 0.16 | 0.06 | 0.09 |
| 165 | 44.72 | N 70% | 0.10 | 0.03 | 0.11 | 0.08 |
| 166 | 45.14 | N 70% | 0.08 | −0.04 | 0.03 | 0.02 |
| 167 | 46.82 | N 68% | 0.16 | 0.11 | 0.06 | 0.11 |
| 168 | 50.83 | H 92% | 0.00 | 0.01 | −0.02 | 0.00 |
| 169 | 98.61 | H 94% | −0.04 | −0.05 | −0.26 | −0.12 |
| 170 | 98.82 | H 94% | 0.12 | −0.12 | −0.14 | −0.05 |
| 171 | 99.40 | H 94% | −0.35 | −0.17 | −0.11 | −0.21 |
| 172 | 99.64 | H 93% | −0.86 | −0.12 | −0.38 | −0.46 |
| 173 | 109.02 | H 94% | 0.03 | 0.03 | −0.07 | 0.00 |
| 174 | 109.76 | H 94% | 0.00 | −0.07 | 0.06 | 0.00 |
| 175 | 110.85 | H 94% | 0.00 | −0.20 | −0.08 | −0.09 |
| 176 | 112.12 | H 94% | −0.02 | −0.09 | −0.05 | −0.05 |
| 177 | 112.25 | H 94% | 0.06 | 0.11 | 0.02 | 0.06 |
| 178 | 112.42 | H 94% | 0.06 | 0.10 | −0.03 | 0.05 |
| 179 | 112.99 | H 94% | −0.02 | 0.09 | 0.03 | 0.03 |
| 180 | 113.78 | H 94% | 0.12 | −0.33 | −0.05 | −0.09 |

Over the whole mesh, with the branches numbered by frequency at each wave vector:

| Branch | Range (THz) | Mean γ | Its standard deviation | Heat capacity at 300 K (k) | Mostly |
| --- | --- | --- | --- | --- | --- |
| 1 | 0.09 to 0.68 | 3.40 | 2.83 | 0.994 | O 39% |
| 2 | 0.18 to 0.76 | 0.93 | 1.22 | 0.999 | O 29% |
| 3 | 0.30 to 0.83 | 2.00 | 0.95 | 0.999 | Cs 33% |
| 4 | 0.73 to 0.88 | 2.04 | 0.92 | 0.999 | Cs 38% |
| 5 | 0.79 to 1.02 | 1.96 | 0.87 | 0.998 | Cs 35% |
| 6 | 0.84 to 1.08 | 1.67 | 0.70 | 0.998 | Cs 31% |
| 7 | 1.03 to 1.18 | 1.78 | 0.62 | 0.997 | Cs 37% |
| 8 | 1.11 to 1.23 | 1.69 | 0.59 | 0.997 | Cs 34% |
| 9 | 1.15 to 1.32 | 1.50 | 0.46 | 0.997 | Cs 30% |
| 10 | 1.20 to 1.40 | 1.32 | 0.40 | 0.996 | Au 31% |
| 11 | 1.34 to 1.46 | 1.31 | 0.36 | 0.996 | Au 31% |
| 12 | 1.40 to 1.53 | 1.48 | 0.33 | 0.995 | O 27% |
| 13 | 1.47 to 1.61 | 1.27 | 0.32 | 0.995 | Au 30% |
| 14 | 1.54 to 1.67 | 1.29 | 0.31 | 0.995 | Au 30% |
| 15 | 1.59 to 1.73 | 1.23 | 0.34 | 0.994 | O 34% |
| 16 | 1.67 to 1.79 | 1.22 | 0.31 | 0.994 | O 35% |
| 17 | 1.73 to 1.87 | 1.27 | 0.33 | 0.993 | O 37% |
| 18 | 1.81 to 1.96 | 1.07 | 0.29 | 0.993 | O 34% |
| 19 | 1.87 to 2.04 | 1.10 | 0.25 | 0.992 | O 34% |
| 20 | 1.95 to 2.08 | 1.21 | 0.39 | 0.991 | O 37% |
| 21 | 2.00 to 2.14 | 1.32 | 0.35 | 0.991 | O 38% |
| 22 | 2.08 to 2.21 | 1.35 | 0.29 | 0.990 | O 36% |
| 23 | 2.14 to 2.28 | 1.23 | 0.36 | 0.990 | O 38% |
| 24 | 2.22 to 2.32 | 1.58 | 0.58 | 0.989 | O 45% |
| 25 | 2.29 to 2.37 | 1.19 | 0.49 | 0.989 | O 43% |
| 26 | 2.33 to 2.43 | 1.09 | 0.38 | 0.988 | O 49% |
| 27 | 2.36 to 2.51 | 0.97 | 0.34 | 0.987 | O 49% |
| 28 | 2.44 to 2.57 | 0.90 | 0.26 | 0.987 | O 55% |
| 29 | 2.50 to 2.64 | 0.74 | 0.30 | 0.986 | O 56% |
| 30 | 2.57 to 2.69 | 0.66 | 0.28 | 0.985 | O 54% |
| 31 | 2.62 to 2.78 | 0.91 | 0.24 | 0.985 | O 53% |
| 32 | 2.73 to 2.86 | 1.06 | 0.35 | 0.984 | O 54% |
| 33 | 2.78 to 2.91 | 1.10 | 0.38 | 0.983 | O 56% |
| 34 | 2.85 to 2.96 | 1.38 | 0.39 | 0.982 | O 61% |
| 35 | 2.92 to 3.02 | 0.93 | 0.38 | 0.981 | O 57% |
| 36 | 2.98 to 3.08 | 0.73 | 0.37 | 0.981 | O 57% |
| 37 | 3.05 to 3.15 | 0.87 | 0.25 | 0.980 | O 61% |
| 38 | 3.10 to 3.20 | 0.98 | 0.22 | 0.979 | O 62% |
| 39 | 3.16 to 3.25 | 0.95 | 0.22 | 0.978 | O 62% |
| 40 | 3.20 to 3.32 | 1.00 | 0.23 | 0.978 | O 61% |
| 41 | 3.29 to 3.37 | 1.19 | 0.31 | 0.977 | O 63% |
| 42 | 3.35 to 3.43 | 1.03 | 0.36 | 0.976 | O 63% |
| 43 | 3.39 to 3.46 | 0.96 | 0.35 | 0.975 | O 64% |
| 44 | 3.44 to 3.54 | 0.85 | 0.33 | 0.974 | O 62% |
| 45 | 3.51 to 3.62 | 0.99 | 0.21 | 0.973 | O 63% |
| 46 | 3.58 to 3.66 | 1.04 | 0.24 | 0.972 | O 63% |
| 47 | 3.63 to 3.73 | 1.00 | 0.25 | 0.972 | O 60% |
| 48 | 3.69 to 3.81 | 1.02 | 0.20 | 0.971 | O 57% |
| 49 | 3.75 to 3.86 | 1.10 | 0.21 | 0.970 | O 61% |
| 50 | 3.84 to 3.96 | 1.13 | 0.17 | 0.968 | O 69% |
| 51 | 3.91 to 4.02 | 1.11 | 0.16 | 0.967 | O 72% |
| 52 | 3.98 to 4.10 | 1.21 | 0.11 | 0.966 | O 60% |
| 53 | 4.05 to 4.17 | 1.02 | 0.15 | 0.965 | O 57% |
| 54 | 4.11 to 4.24 | 0.99 | 0.17 | 0.964 | O 58% |
| 55 | 4.18 to 4.30 | 1.06 | 0.13 | 0.963 | O 60% |
| 56 | 4.21 to 4.37 | 0.99 | 0.15 | 0.961 | O 61% |
| 57 | 4.32 to 4.45 | 1.18 | 0.18 | 0.960 | O 63% |
| 58 | 4.41 to 4.51 | 1.05 | 0.17 | 0.959 | O 67% |
| 59 | 4.55 to 4.66 | 1.02 | 0.10 | 0.956 | O 66% |
| 60 | 4.63 to 4.75 | 0.97 | 0.16 | 0.954 | O 65% |
| 61 | 4.71 to 4.82 | 1.11 | 0.14 | 0.953 | O 67% |
| 62 | 4.80 to 4.95 | 1.26 | 0.22 | 0.951 | O 62% |
| 63 | 4.90 to 5.04 | 1.09 | 0.16 | 0.949 | O 63% |
| 64 | 5.00 to 5.12 | 0.98 | 0.11 | 0.947 | O 68% |
| 65 | 5.07 to 5.14 | 1.01 | 0.12 | 0.946 | O 69% |
| 66 | 5.15 to 5.28 | 1.10 | 0.20 | 0.944 | O 66% |
| 67 | 5.20 to 5.34 | 0.90 | 0.22 | 0.942 | O 60% |
| 68 | 5.34 to 5.43 | 0.98 | 0.14 | 0.940 | O 63% |
| 69 | 5.51 to 5.60 | 0.90 | 0.11 | 0.937 | O 71% |
| 70 | 5.63 to 5.78 | 0.70 | 0.07 | 0.934 | O 47% |
| 71 | 5.80 to 5.92 | 0.65 | 0.11 | 0.930 | O 63% |
| 72 | 6.06 to 6.10 | 0.47 | 0.03 | 0.925 | O 78% |
| 73 | 6.26 to 6.35 | 0.35 | 0.06 | 0.919 | O 67% |
| 74 | 6.74 to 6.85 | 0.55 | 0.03 | 0.907 | O 51% |
| 75 | 6.87 to 7.05 | 0.56 | 0.06 | 0.903 | O 63% |
| 76 | 7.25 to 7.33 | 0.65 | 0.03 | 0.894 | O 80% |
| 77 | 7.59 to 7.74 | 0.95 | 0.03 | 0.883 | O 67% |
| 78 | 8.01 to 8.10 | 0.37 | 0.03 | 0.873 | O 86% |
| 79 | 8.50 to 8.60 | 0.87 | 0.02 | 0.858 | O 68% |
| 80 | 8.76 to 8.86 | 0.88 | 0.04 | 0.850 | O 83% |
| 81 | 9.21 to 9.30 | 0.68 | 0.06 | 0.836 | O 72% |
| 82 | 9.34 to 9.60 | 0.69 | 0.06 | 0.829 | O 73% |
| 83 | 9.63 to 9.89 | 0.62 | 0.03 | 0.819 | O 84% |
| 84 | 10.08 to 10.15 | 0.19 | 0.05 | 0.808 | O 80% |
| 85 | 10.30 to 10.65 | 0.63 | 0.06 | 0.795 | O 82% |
| 86 | 10.86 to 11.06 | 0.52 | 0.06 | 0.779 | O 82% |
| 87 | 10.99 to 11.19 | 0.45 | 0.07 | 0.774 | O 78% |
| 88 | 11.39 to 11.61 | 0.50 | 0.04 | 0.759 | O 81% |
| 89 | 11.58 to 11.78 | 0.56 | 0.04 | 0.754 | O 83% |
| 90 | 11.67 to 11.97 | 0.48 | 0.05 | 0.748 | O 79% |
| 91 | 12.01 to 12.16 | 0.64 | 0.06 | 0.740 | O 78% |
| 92 | 12.20 to 12.39 | 0.52 | 0.09 | 0.732 | O 75% |
| 93 | 12.49 to 12.57 | 0.67 | 0.08 | 0.723 | O 78% |
| 94 | 12.68 to 12.83 | 0.57 | 0.04 | 0.716 | O 80% |
| 95 | 13.29 to 13.37 | 0.44 | 0.04 | 0.694 | O 84% |
| 96 | 13.39 to 13.48 | 0.47 | 0.03 | 0.690 | O 79% |
| 97 | 13.68 to 13.90 | 0.31 | 0.04 | 0.678 | O 88% |
| 98 | 14.99 to 15.10 | 0.12 | 0.06 | 0.631 | O 87% |
| 99 | 15.22 to 15.34 | −0.34 | 0.04 | 0.622 | H 74% |
| 100 | 15.45 to 15.55 | 0.24 | 0.09 | 0.614 | O 84% |
| 101 | 15.60 to 15.74 | 0.37 | 0.06 | 0.608 | O 79% |
| 102 | 15.82 to 15.93 | 0.33 | 0.05 | 0.600 | O 84% |
| 103 | 15.91 to 16.04 | 0.43 | 0.03 | 0.596 | O 80% |
| 104 | 16.18 to 16.28 | 0.18 | 0.04 | 0.587 | O 85% |
| 105 | 16.39 to 16.51 | 0.96 | 0.08 | 0.579 | H 72% |
| 106 | 16.65 to 16.80 | 0.26 | 0.07 | 0.568 | H 57% |
| 107 | 16.91 to 17.02 | 0.25 | 0.04 | 0.560 | O 64% |
| 108 | 17.23 to 17.39 | 0.51 | 0.03 | 0.548 | O 81% |
| 109 | 17.45 to 17.55 | 0.25 | 0.02 | 0.540 | O 77% |
| 110 | 17.63 to 17.78 | 0.33 | 0.01 | 0.534 | O 84% |
| 111 | 19.76 to 19.86 | 0.54 | 0.02 | 0.460 | H 77% |
| 112 | 19.88 to 20.00 | 0.47 | 0.02 | 0.456 | H 68% |
| 113 | 20.20 to 20.34 | 0.37 | 0.02 | 0.445 | O 70% |
| 114 | 20.98 to 21.15 | 0.62 | 0.07 | 0.419 | H 80% |
| 115 | 21.16 to 21.18 | 0.13 | 0.06 | 0.416 | O 74% |
| 116 | 21.44 to 21.45 | 0.10 | 0.00 | 0.407 | O 83% |
| 117 | 21.47 to 21.50 | 0.05 | 0.01 | 0.406 | O 87% |
| 118 | 21.55 to 21.56 | 0.06 | 0.01 | 0.403 | O 93% |
| 119 | 21.71 to 21.71 | 0.04 | 0.00 | 0.399 | O 94% |
| 120 | 21.80 to 21.81 | 0.02 | 0.00 | 0.396 | O 94% |
| 121 | 21.94 to 21.96 | 0.08 | 0.00 | 0.391 | O 88% |
| 122 | 22.07 to 22.09 | 0.10 | 0.01 | 0.387 | O 89% |
| 123 | 22.21 to 22.22 | −0.03 | 0.00 | 0.383 | O 94% |
| 124 | 22.69 to 22.69 | 0.07 | 0.00 | 0.369 | O 93% |
| 125 | 22.90 to 22.91 | 0.08 | 0.00 | 0.362 | O 89% |
| 126 | 22.92 to 23.05 | 0.19 | 0.03 | 0.361 | H 69% |
| 127 | 23.19 to 23.31 | −0.11 | 0.03 | 0.352 | H 81% |
| 128 | 23.39 to 23.42 | 0.11 | 0.00 | 0.348 | O 88% |
| 129 | 24.31 to 24.42 | 0.02 | 0.02 | 0.321 | N 50% |
| 130 | 24.42 to 24.58 | 0.03 | 0.02 | 0.318 | N 50% |
| 131 | 24.69 to 24.72 | −0.01 | 0.00 | 0.312 | N 76% |
| 132 | 24.83 to 24.85 | −0.03 | 0.00 | 0.308 | N 70% |
| 133 | 24.87 to 24.89 | 0.04 | 0.00 | 0.307 | N 68% |
| 134 | 25.09 to 25.11 | 0.05 | 0.00 | 0.302 | N 73% |
| 135 | 25.27 to 25.33 | 0.01 | 0.00 | 0.297 | N 57% |
| 136 | 25.88 to 25.95 | −0.33 | 0.01 | 0.281 | H 83% |
| 137 | 26.71 to 26.75 | 0.25 | 0.01 | 0.261 | H 88% |
| 138 | 27.04 to 27.11 | 0.42 | 0.01 | 0.253 | H 87% |
| 139 | 28.19 to 28.26 | 0.69 | 0.07 | 0.228 | H 95% |
| 140 | 28.34 to 28.50 | 0.10 | 0.05 | 0.224 | H 93% |
| 141 | 28.56 to 28.62 | −0.08 | 0.02 | 0.220 | H 92% |
| 142 | 29.65 to 29.78 | −0.04 | 0.01 | 0.198 | H 93% |
| 143 | 30.73 to 30.80 | −0.03 | 0.02 | 0.179 | H 91% |
| 144 | 30.91 to 31.01 | 0.07 | 0.02 | 0.176 | H 90% |
| 145 | 31.08 to 31.16 | 0.01 | 0.02 | 0.173 | H 88% |
| 146 | 31.18 to 31.27 | 0.09 | 0.03 | 0.171 | H 91% |
| 147 | 31.74 to 31.79 | 0.06 | 0.00 | 0.163 | O 90% |
| 148 | 31.83 to 31.86 | 0.07 | 0.00 | 0.161 | O 95% |
| 149 | 31.88 to 31.90 | −0.01 | 0.00 | 0.160 | O 98% |
| 150 | 32.08 to 32.10 | 0.10 | 0.00 | 0.157 | O 97% |
| 151 | 32.27 to 32.30 | 0.09 | 0.01 | 0.154 | O 95% |
| 152 | 32.31 to 32.33 | 0.10 | 0.01 | 0.154 | O 94% |
| 153 | 33.00 to 33.03 | −0.29 | 0.01 | 0.143 | H 93% |
| 154 | 34.14 to 34.16 | 0.19 | 0.01 | 0.128 | H 94% |
| 155 | 36.50 to 36.53 | 0.09 | 0.01 | 0.100 | H 93% |
| 156 | 39.88 to 40.03 | 0.07 | 0.00 | 0.069 | N 66% |
| 157 | 40.16 to 40.56 | 0.02 | 0.01 | 0.066 | N 69% |
| 158 | 40.59 to 40.82 | 0.03 | 0.01 | 0.063 | N 69% |
| 159 | 40.80 to 41.01 | 0.06 | 0.01 | 0.062 | N 69% |
| 160 | 41.03 to 41.38 | 0.07 | 0.01 | 0.060 | N 69% |
| 161 | 41.53 to 41.93 | 0.09 | 0.01 | 0.057 | N 69% |
| 162 | 43.61 to 43.77 | 0.13 | 0.01 | 0.045 | N 69% |
| 163 | 43.89 to 44.09 | 0.08 | 0.02 | 0.044 | N 70% |
| 164 | 44.07 to 44.39 | 0.06 | 0.01 | 0.042 | N 70% |
| 165 | 44.47 to 44.86 | 0.07 | 0.02 | 0.040 | N 70% |
| 166 | 45.07 to 45.67 | 0.04 | 0.01 | 0.038 | N 70% |
| 167 | 46.82 to 47.01 | 0.12 | 0.00 | 0.031 | N 68% |
| 168 | 50.83 to 50.85 | 0.00 | 0.00 | 0.019 | H 92% |
| 169 | 98.54 to 98.70 | −0.11 | 0.01 | 0.000 | H 94% |
| 170 | 98.83 to 99.07 | −0.06 | 0.01 | 0.000 | H 95% |
| 171 | 99.34 to 99.59 | −0.16 | 0.03 | 0.000 | H 94% |
| 172 | 99.61 to 99.84 | −0.50 | 0.03 | 0.000 | H 93% |
| 173 | 109.00 to 109.10 | 0.00 | 0.00 | 0.000 | H 94% |
| 174 | 109.76 to 109.79 | 0.00 | 0.00 | 0.000 | H 94% |
| 175 | 110.85 to 110.90 | −0.09 | 0.00 | 0.000 | H 94% |
| 176 | 112.12 to 112.15 | −0.05 | 0.00 | 0.000 | H 94% |
| 177 | 112.25 to 112.30 | 0.07 | 0.00 | 0.000 | H 94% |
| 178 | 112.39 to 112.51 | 0.04 | 0.00 | 0.000 | H 94% |
| 179 | 112.99 to 113.02 | 0.03 | 0.00 | 0.000 | H 94% |
| 180 | 113.78 to 113.79 | −0.09 | 0.00 | 0.000 | H 94% |

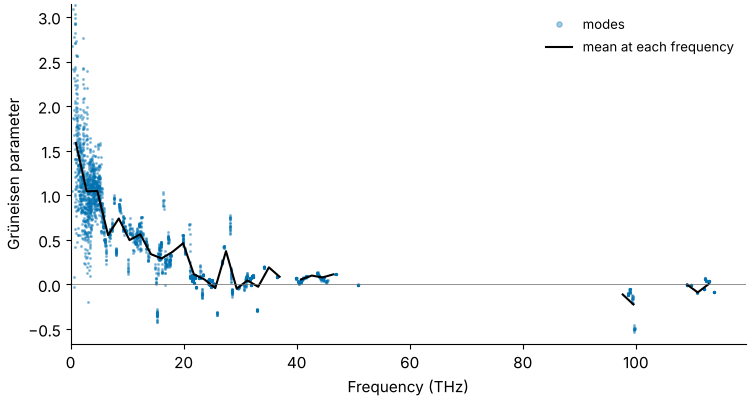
The volume Grüneisen parameters of 2,500 modes of S16 picked at random from the mesh, of which 23 lie outside the plot. A positive one softens as the crystal swells. Modes with a negative one hold 3.3% of the heat capacity at 300 K.

#### Expansion to first order

Warming at a fixed cell builds up a thermal pressure, positive in compression, whose slope with temperature is Σ c·γᵢ/V over the modes, where c is a mode's heat capacity. Letting the cell yield turns that into α = S·Σ c·γ/V. At 300 K, Cv = 1.8573 k per atom and V = 12.734 Å³ per atom, so Cv/V = 2.0138 MPa/K.

| Direction | γ, weighted by heat capacity | Thermal pressure's slope (MPa/K) | α (10⁻⁶/K) |
| --- | --- | --- | --- |
| xx | 0.812 | 1.635 | 1.89 |
| yy | 1.000 | 2.014 | 38.33 |
| zz | 0.805 | 1.620 | 51.84 |
| yz | 0.142 | 0.286 | −32.71 |
| xz | −0.127 | −0.255 | −74.23 |
| xy | 0.191 | 0.384 | 54.55 |

The first three add up to a volume coefficient of 92.1×10⁻⁶/K, and the shears are engineering strains. The tensor's principal values are −22.9, 27.4, 87.5×10⁻⁶/K. Zero-point motion alone swells the static cell by 0.91% in volume. The heat capacity at constant pressure adds T·V·α·C·α, which is 0.0539 k per atom at 300 K.

| T (K) | γ = αBV/Cv | α along a (10⁻⁶/K) | along b | along c | α volume | Volume over the static one (%) | Cp (J/(K mol of atoms)) |
| --- | --- | --- | --- | --- | --- | --- | --- |
| 30 | 1.366 | −5.21 | 26.29 | 16.53 | 30.32 | 0.952 | 2.919 |
| 40 | 1.259 | −4.92 | 32.11 | 20.25 | 40.30 | 0.987 | 4.214 |
| 50 | 1.198 | −4.40 | 36.38 | 23.39 | 48.66 | 1.032 | 5.355 |
| 75 | 1.115 | −3.14 | 42.81 | 29.12 | 63.33 | 1.173 | 7.515 |
| 100 | 1.060 | −2.08 | 46.17 | 32.60 | 72.12 | 1.343 | 9.026 |
| 125 | 1.013 | −1.16 | 48.23 | 34.76 | 77.76 | 1.531 | 10.213 |
| 150 | 0.969 | −0.37 | 49.66 | 36.16 | 81.67 | 1.731 | 11.233 |
| 200 | 0.893 | 0.82 | 51.57 | 37.85 | 86.74 | 2.153 | 13.006 |
| 250 | 0.831 | 1.63 | 52.79 | 38.86 | 89.91 | 2.595 | 14.546 |
| 300 | 0.782 | 2.18 | 53.60 | 39.57 | 92.06 | 3.050 | 15.891 |
| 350 | 0.744 | 2.57 | 54.14 | 40.13 | 93.60 | 3.515 | 17.054 |

Under 30 K the mesh is too coarse for the few modes that count. By 400 K the strain from warming has passed 1.7% in the mean or 3% in one direction, and a theory of first order gives no value.

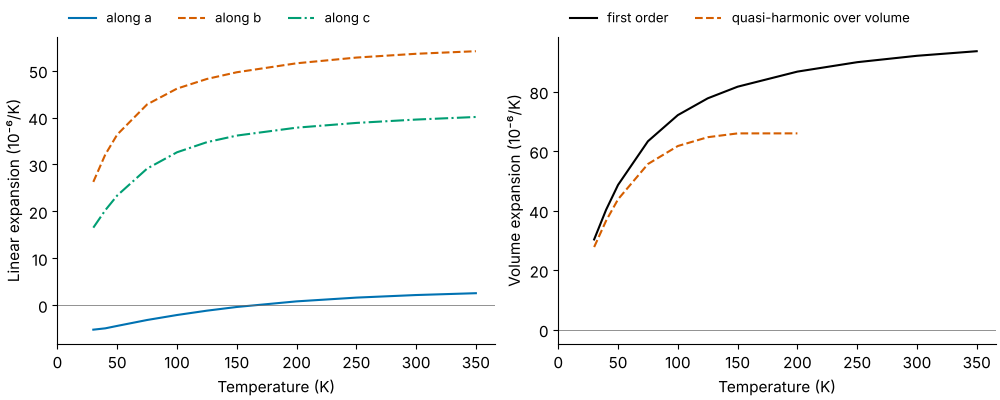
The coefficients of thermal expansion of S16, along the conventional cell's axes to first order (left) and of its volume (right). The first-order curves end before the strain from warming passes 1.7% in the mean or 3% in one direction. The quasi-harmonic curve ends where its least free energy leaves the volumes in the fit, or at 1,000 K.

#### The quasi-harmonic approximation over volume

At each of these volumes the cell's shape and the atoms were relaxed in the static potential, and the phonons were calculated again. Energies are in meV per atom, the static one being measured from the static minimum.

| Change (%) | Volume (Å³/atom) | Static energy | Static pressure (GPa) | Lowest mode (THz) | Mean (THz) | Phonons' free energy at 0 K | 300 K | 600 K | 900 K | In the fit |
| --- | --- | --- | --- | --- | --- | --- | --- | --- | --- | --- |
| −3.5 | 12.288 | 0.90 | 0.671 | 0.13 | 20.786 | 128.95 | 93.27 | 6.37 | −112.04 | yes |
| −2.0 | 12.479 | 0.28 | 0.366 | 0.11 | 20.745 | 128.69 | 92.44 | 4.80 | −114.37 | yes |
| −1.0 | 12.606 | 0.07 | 0.176 | 0.08 | 20.720 | 128.54 | 91.97 | 3.91 | −115.70 | yes |
| 0.0 | 12.734 | 0.00 | 0.000 | 0.11 | 20.698 | 128.40 | 91.46 | 2.91 | −117.20 | yes |
| 1.0 | 12.861 | 0.07 | −0.167 | 0.05 | 20.677 | 128.27 | 91.03 | 2.07 | −118.45 | yes |
| 2.0 | 12.988 | 0.26 | −0.324 | 0.07 | 20.658 | 128.15 | 90.70 | 1.45 | −119.38 | yes |
| 3.5 | 13.180 | 0.78 | −0.544 | 0.03i | 20.627 | 127.96 | 90.17 | 0.45 | −120.87 | no |
| 5.0 | 13.371 | 1.55 | −0.734 | 0.05i | 20.594 | 127.76 | 89.52 | −0.80 | −122.74 | no |
| 7.0 | 13.625 | 2.86 | −0.902 | 0.10i | 20.558 | 127.53 | 88.87 | −2.02 | −124.54 | no |
| 9.5 | 13.944 | 4.82 | −1.058 | 0.09i | 20.516 | 127.27 | 88.08 | −3.53 | −126.79 | no |

Modes that are imaginary or under 0.1 THz are left out of the sums, and take their entropy with them. So the fit uses the longest run of volumes round the static one in which a real lowest mode keeps a third of its frequency, the share that is left out changes by under 0.05%, the cell relaxed, and the results lie on smooth curves.

The static energy is fitted by a third-order Birch–Murnaghan curve, which gives the calculated pressures within 0.01 GPa, and the phonons' free energy by a parabola, which misses it at 300 K by at most 0.035 meV per atom. Their sum F is least at the equilibrium volume. There B = V·∂²F/∂V², α = (∂s/∂V)/B with s the entropy, and Cp = Cv + T·V·B·α².

| T (K) | Volume (Å³/atom) | B (GPa) | α volume (10⁻⁶/K) | The same to first order | Cp (J/(K mol of atoms)) |
| --- | --- | --- | --- | --- | --- |
| 0 | 12.8531 | 17.9 | 0.0 | 0.0 | 0.000 |
| 50 | 12.8672 | 18.0 | 43.8 | 48.7 | 5.394 |
| 75 | 12.8834 | 18.2 | 55.7 | 63.3 | 7.539 |
| 100 | 12.9023 | 18.4 | 61.7 | 72.1 | 9.030 |
| 125 | 12.9228 | 18.6 | 64.7 | 77.8 | 10.194 |
| 150 | 12.9440 | 18.8 | 66.0 | 81.7 | 11.189 |
| 200 | 12.9869 | 19.2 | 66.0 | 86.7 | 12.909 |

By 250 K the least free energy has left the volumes in the fit, and no value is given.

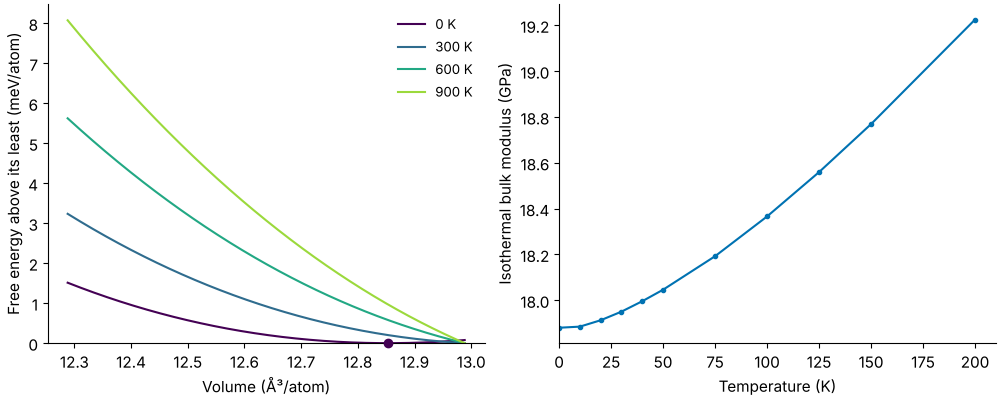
The fitted quasi-harmonic free energy of S16 against volume, each curve measured from its own lowest value, with a dot on each minimum that lies inside the range (left). The bulk modulus is the curvature at the minimum (right).

#### Error bars

The first-order calculation was repeated with a supercell of 1440 atoms, a mesh of 6×6×4 and strains of ±1.0%. Its lowest mode is 0.23i THz. At 300 K the two runs give the following.

| Run | α along a (10⁻⁶/K) | along b | along c | α volume | γ = αBV/Cv | Static B (GPa) | Cp (J/(K mol of atoms)) | Entropy (J/(K mol of atoms)) |
| --- | --- | --- | --- | --- | --- | --- | --- | --- |
| Main | 2.18 | 53.60 | 39.57 | 92.06 | 0.78 | 17.11 | 15.89 | 21.87 |
| Repeated | 18.31 | 17.55 | 51.89 | 77.68 | 0.66 | 17.17 | 15.79 | 21.88 |

The route over volume ends at 200 K, so the two theories' difference there is carried to 300 K in proportion to the temperature.

| Value | Source | Arithmetic | Change |
| --- | --- | --- | --- |
| Volume expansion, first order (10⁻⁶/K) | supercell, mesh and strain | 77.68 − 92.06 | −14.38 |
| Volume expansion, first order (10⁻⁶/K) | the two theories | (65.98 − 86.74) × 300/200 | −31.14 |
| Grüneisen parameter, αBV/Cv | supercell, mesh and strain | 0.66 − 0.78 | −0.12 |
| Grüneisen parameter, αBV/Cv | the two theories | −31.14 × 0.0085, which is BV/Cv in 10⁶ K | −0.26 |
| Cp (J/(K mol of atoms)) | supercell, mesh and strain | 15.79 − 15.89 | −0.10 |
| Cp (J/(K mol of atoms)) | the expansion's bar | 2 × 34.30/137.87 × 0.45, which is Cp − Cv; 137.87 is the sum of the principal expansions without their signs | 0.22 |
| Vibrational entropy (J/(K mol of atoms)) | supercell, mesh and strain | 21.88 − 21.87 | 0.01 |
| Static bulk modulus (GPa) | supercell, mesh and strain | 17.17 − 17.11 | 0.06 |

A value's bar is the root of the sum of the squares of its changes, and at least one in the last place that is printed.

### The polymorph's values

| At 300 K | Value | Error bar | The bar covers |
| --- | --- | --- | --- |
| Volume expansion, first order (10⁻⁶/K) | 92.1 | ±34.3 | supercell, mesh and strain; the two theories |
| Grüneisen parameter, αBV/Cv | 0.78 | ±0.29 | supercell, mesh and strain; the two theories |
| Cp (J/(K mol of atoms)) | 15.89 | ±0.24 | supercell, mesh and strain; the expansion's bar |
| Vibrational entropy (J/(K mol of atoms)) | 21.87 | ±0.01 | supercell, mesh and strain |
| Static bulk modulus (GPa) | 17.1 | ±0.1 | supercell, mesh and strain |
| Cp (J/(g K)) | 0.511 | ±0.008 | supercell, mesh and strain; the expansion's bar |
| Debye temperature of the hot limit, from the mean square frequency (K) | 2079 | not calculated | nothing |

The linear expansion of S16 at 300 K, to first order and in 10⁻⁶/K, is:

| Run | Along a | Along b | Along c | Least principal value | Middle | Greatest |
| --- | --- | --- | --- | --- | --- | --- |
| Main | 2.2 | 53.6 | 39.6 | −22.9 | 27.4 | 87.5 |
| Repeated with other settings | 18.3 | 17.5 | 51.9 | −14.6 | 15.0 | 77.3 |

As a test, six supercells were drawn from the harmonic phonons' own distribution of displacements, with zero-point motion. This is the rms force that the harmonic constants miss in them, as a share of the whole, at the first of 100, 300 and 600 K where it passes 40%. The test's supercell is smaller than the phonons', and has harmonic constants of its own. A large share need not shift an element's mean frequency much.

| T (K) | All atoms of S16 | H | N | O | K | Zn | Cs | Au |
| --- | --- | --- | --- | --- | --- | --- | --- | --- |
| 100 | 42% | 48% | 23% | 43% | 32% | 24% | 38% | 18% |

No bar covers anharmonicity beyond the quasi-harmonic level or the functional's error. In S16 42% of the rms force at 100 K isn't harmonic, so its values at that temperature and above are rough. No separate long-range electric term is added to the phonons, so the splitting of longitudinal from transverse optical modes is missing at Γ and rough near it. Values above room temperature assume that the phase survives.

The quasi-harmonic bulk modulus rises on warming here, which is suspect. The scan over volume keeps the shape of least static energy at each volume, and not that of least free energy. In another structure, where that was tested by freeing all six strains, it had left the expansion above 300 K too low. So the quasi-harmonic values are rough, most of all when hot.

## Inelastic neutron scattering of polymorph S16

The phonons here are calculated in the learned interatomic potential that was used for the structure search.

A neutron that creates a phonon loses that phonon's energy, so the scattering at each momentum transfer Q maps the spectrum. For one mode of angular frequency ω and eigenvector e, the strength is |Σ b·exp(−Q·U·Q/2)·(Q·e)/√m|²·(n + 1)·ħ/(2ω). Σ runs over the primitive cell's N atoms, b is the natural element's coherent scattering length in pymatgen's table, U the atom's mean square displacement, m its mass and n the mode's occupation. The dynamical matrix is taken at Q with the atoms' positions in its phases, so e already holds the phase factor through which the atoms interfere. S(Q, E) is the sum of the strengths in an energy bin, averaged over the directions of Q, and divided by N and by the bin's width. Modes under 0.1 THz are left out.

### Polymorph S16

The phonons are the learned potential's, from a supercell of 3180 atoms. In each of 40 shells of Q, 0.25 1/Å thick, 100 vectors were drawn at random. The table gives S(Q, E) in thousandths of fm² per meV and atom, averaged over ranges of Q in 1/Å. Empty rows are skipped. Below the optical modes the scattering comes from few of the vectors, and is the least sure. Warming fills the low modes, but its thermal factor also weakens every one-phonon line, so the warm spectrum can lie under the cold one at high energies.

| Energy (meV) | 20 K, Q 0 to 2 | 20 K, Q 2 to 4 | 20 K, Q 4 to 6 | 20 K, Q 6 to 8 | 20 K, Q 8 to 10 | 300 K, Q 2 to 10 |
| --- | --- | --- | --- | --- | --- | --- |
| 0.0 to 2.6 | 10.7 | 64.9 | 159.8 | 235.5 | 293.5 | 506.2 |
| 2.6 to 5.2 | 14.3 | 77.4 | 213.3 | 359.6 | 423.6 | 445.5 |
| 5.2 to 7.8 | 10.6 | 58.6 | 155.7 | 273.1 | 325.0 | 243.4 |
| 7.8 to 10.4 | 11.7 | 55.7 | 149.6 | 273.9 | 311.3 | 177.1 |
| 10.4 to 12.9 | 11.0 | 52.3 | 143.5 | 258.3 | 288.3 | 136.5 |
| 12.9 to 15.5 | 10.6 | 52.2 | 131.8 | 238.8 | 281.4 | 112.3 |
| 15.5 to 18.1 | 6.1 | 35.3 | 88.9 | 151.7 | 189.5 | 66.1 |
| 18.1 to 20.7 | 3.8 | 23.7 | 57.8 | 94.2 | 121.1 | 38.1 |
| 20.7 to 23.3 | 3.0 | 21.8 | 53.9 | 83.9 | 101.8 | 33.0 |
| 23.3 to 25.9 | 1.0 | 9.4 | 26.3 | 37.0 | 47.3 | 17.4 |
| 25.9 to 28.5 | 0.4 | 5.4 | 14.5 | 21.7 | 27.0 | 9.7 |
| 28.5 to 31.1 | 0.4 | 5.7 | 15.5 | 22.2 | 28.0 | 9.4 |
| 31.1 to 33.7 | 0.4 | 5.5 | 17.8 | 20.6 | 30.0 | 9.9 |
| 33.7 to 36.3 | 0.4 | 2.0 | 6.6 | 10.9 | 13.4 | 4.1 |
| 36.3 to 38.8 | 0.6 | 4.5 | 13.3 | 20.6 | 26.9 | 8.3 |
| 38.8 to 41.4 | 0.4 | 4.3 | 12.2 | 17.2 | 23.8 | 7.6 |
| 41.4 to 44.0 | 0.3 | 5.2 | 12.9 | 14.8 | 21.8 | 7.1 |
| 44.0 to 46.6 | 0.4 | 4.9 | 11.8 | 14.5 | 21.7 | 6.4 |
| 46.6 to 49.2 | 0.5 | 6.5 | 16.5 | 17.7 | 29.3 | 8.8 |
| 49.2 to 51.8 | 0.6 | 6.2 | 14.7 | 16.1 | 27.2 | 7.9 |
| 51.8 to 54.4 | 0.3 | 3.2 | 7.2 | 8.8 | 13.5 | 4.0 |
| 54.4 to 57.0 | 0.4 | 4.9 | 13.6 | 17.1 | 23.0 | 7.3 |
| 57.0 to 59.6 | 0.1 | 0.6 | 1.4 | 2.2 | 3.3 | 1.0 |
| 59.6 to 62.1 | 0.1 | 0.7 | 2.0 | 2.5 | 4.2 | 1.1 |
| 62.1 to 64.7 | 1.2 | 9.0 | 19.2 | 23.0 | 26.4 | 8.2 |
| 64.7 to 67.3 | 0.6 | 5.3 | 14.1 | 20.5 | 27.7 | 7.5 |
| 67.3 to 69.9 | 1.6 | 8.9 | 15.8 | 17.2 | 14.7 | 5.4 |
| 69.9 to 72.5 | 0.7 | 5.0 | 12.8 | 16.9 | 20.1 | 5.7 |
| 72.5 to 75.1 | 0.2 | 1.5 | 4.7 | 6.6 | 9.4 | 2.3 |
| 80.3 to 82.9 | 1.4 | 9.2 | 17.5 | 19.3 | 19.3 | 7.1 |
| 82.9 to 85.4 | 0.4 | 2.1 | 4.7 | 6.2 | 7.7 | 2.4 |
| 85.4 to 88.0 | 1.0 | 6.2 | 12.9 | 15.5 | 14.7 | 4.7 |
| 88.0 to 90.6 | 0.7 | 3.6 | 15.8 | 22.6 | 25.2 | 4.6 |
| 90.6 to 93.2 | 0.4 | 2.1 | 9.5 | 12.7 | 14.1 | 2.3 |
| 93.2 to 95.8 | 0.9 | 5.0 | 13.4 | 16.8 | 19.0 | 4.8 |
| 95.8 to 98.4 | 0.7 | 5.1 | 11.4 | 14.6 | 15.4 | 5.2 |
| 98.4 to 101.0 | 0.4 | 3.0 | 6.5 | 8.7 | 11.0 | 2.8 |
| 101.0 to 103.6 | 0.9 | 8.8 | 23.5 | 34.7 | 46.8 | 9.2 |
| 103.6 to 106.2 | 0.4 | 4.3 | 11.2 | 16.6 | 21.8 | 3.7 |
| 106.2 to 108.8 | 0.7 | 3.9 | 7.6 | 9.5 | 9.0 | 3.5 |
| 108.8 to 111.3 | 0.7 | 3.9 | 7.0 | 7.5 | 6.9 | 2.0 |
| 111.3 to 113.9 | 0.9 | 3.8 | 7.2 | 9.4 | 9.0 | 2.5 |
| 116.5 to 119.1 | 1.8 | 12.3 | 22.8 | 27.9 | 25.1 | 10.1 |
| 121.7 to 124.3 | 0.6 | 3.6 | 7.4 | 9.0 | 8.6 | 3.1 |
| 126.9 to 129.5 | 3.2 | 14.4 | 27.3 | 34.3 | 31.3 | 11.7 |
| 129.5 to 132.1 | 0.6 | 1.8 | 5.7 | 8.9 | 10.1 | 1.9 |
| 132.1 to 134.6 | 0.6 | 1.8 | 5.7 | 8.0 | 10.4 | 1.7 |
| 134.6 to 137.2 | 0.7 | 3.4 | 6.9 | 9.2 | 9.0 | 2.6 |
| 139.8 to 142.4 | 0.7 | 3.5 | 7.1 | 8.8 | 8.7 | 2.7 |
| 150.2 to 152.8 | 0.7 | 3.4 | 6.6 | 8.5 | 8.8 | 3.1 |
| 163.1 to 165.7 | 0.1 | 1.6 | 2.7 | 5.1 | 8.5 | 1.6 |
| 165.7 to 168.3 | 0.2 | 2.0 | 3.1 | 5.4 | 9.2 | 1.1 |
| 168.3 to 170.9 | 0.4 | 5.0 | 7.5 | 12.4 | 22.3 | 3.3 |
| 170.9 to 173.5 | 0.2 | 1.7 | 2.6 | 4.6 | 7.7 | 1.0 |
| 173.5 to 176.1 | 0.0 | 0.0 | 0.0 | 0.0 | 0.0 | 0.0 |
| 178.7 to 181.3 | 0.1 | 1.7 | 2.4 | 4.5 | 8.3 | 1.3 |
| 181.3 to 183.8 | 0.2 | 3.3 | 4.9 | 9.0 | 15.4 | 2.2 |
| 183.8 to 186.4 | 0.1 | 1.6 | 2.6 | 4.1 | 7.6 | 1.2 |
| 186.4 to 189.0 | 0.1 | 1.6 | 2.2 | 4.2 | 8.0 | 1.1 |
| 191.6 to 194.2 | 0.1 | 1.3 | 2.0 | 3.9 | 6.6 | 1.4 |
| 194.2 to 196.8 | 0.0 | 0.2 | 0.3 | 0.4 | 0.7 | 0.2 |
| 209.7 to 212.3 | 0.6 | 2.7 | 3.9 | 6.0 | 4.7 | 1.8 |
| 406.5 to 409.1 | 0.3 | 1.6 | 3.4 | 6.5 | 6.0 | 1.7 |
| 409.1 to 411.7 | 0.3 | 1.6 | 3.3 | 6.0 | 6.0 | 1.6 |
| 411.7 to 414.3 | 0.2 | 1.0 | 2.3 | 3.6 | 3.8 | 1.0 |
| 450.6 to 453.1 | 0.2 | 0.9 | 2.1 | 3.4 | 4.0 | 1.2 |
| 453.1 to 455.7 | 0.2 | 0.8 | 2.0 | 3.4 | 3.3 | 1.0 |
| 458.3 to 460.9 | 0.2 | 0.9 | 1.9 | 3.4 | 3.2 | 0.8 |
| 463.5 to 466.1 | 0.5 | 2.7 | 5.7 | 9.8 | 9.5 | 2.9 |
| 466.1 to 468.7 | 0.2 | 0.9 | 1.9 | 3.0 | 3.1 | 1.0 |
| 468.7 to 471.3 | 0.2 | 0.8 | 1.7 | 2.6 | 2.5 | 0.5 |

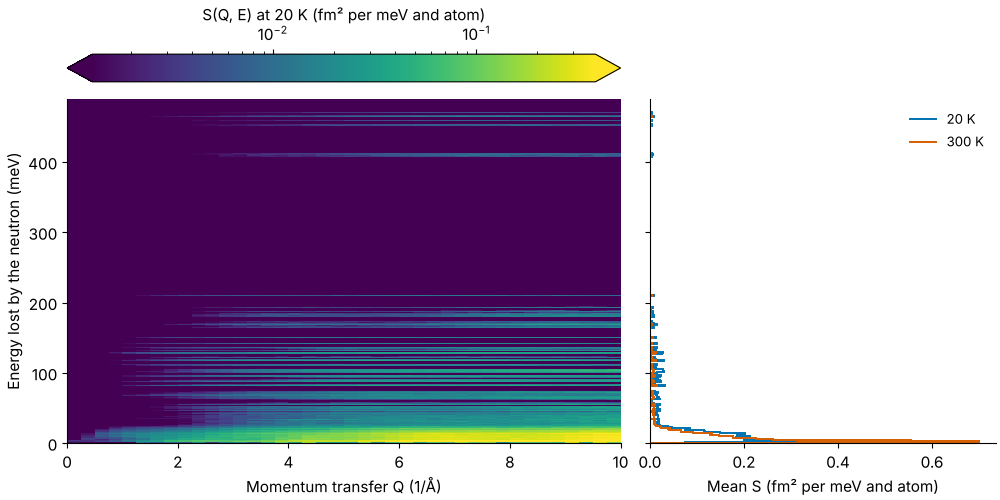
The coherent one-phonon scattering by a powder of S16 at 20 K (left, on a logarithmic scale), and its mean over Q from 2 to 10 1/Å at two temperatures (right). The speckle comes from sampling 100 vectors in each shell of Q.

These are the peaks of the mean spectrum at 20 K. A peak is a bin, 1.29 meV wide, that stands over three combined standard errors above the dip between it and any higher one. The search starts after the first bin that lies wholly above 0.1 THz, and at most the ten highest are listed. The spectrum is highest at 3.2 meV, with S = 0.3182 ±0.0029, but that bin doesn't pass this test, so the table omits it.

| Energy (meV) | THz | S (fm² per meV and atom) | Standard error of S over ten batches of directions |
| --- | --- | --- | --- |
| 9.7 | 2.35 | 0.2132 | ±0.0017 |
| 13.6 | 3.29 | 0.2029 | ±0.0018 |
| 21.4 | 5.17 | 0.0848 | ±0.0005 |
| 48.6 | 11.74 | 0.0241 | ±0.0004 |
| 82.2 | 19.88 | 0.0327 | ±0.0004 |
| 87.4 | 21.13 | 0.0245 | ±0.0002 |
| 96.5 | 23.32 | 0.0233 | ±0.0003 |
| 101.6 | 24.57 | 0.0289 | ±0.0004 |
| 117.2 | 28.33 | 0.0304 | ±0.0003 |
| 128.8 | 31.15 | 0.0281 | ±0.0005 |

### Limits

As a test, six supercells were drawn from the harmonic phonons' own distribution of displacements, with zero-point motion. This is the rms force that the harmonic constants miss in them, as a share of the whole, at the first of 100, 300 and 600 K where it passes 40%. The test's supercell is smaller than the phonons', and has harmonic constants of its own. A large share need not shift an element's mean frequency much.

| T (K) | All atoms of S16 | H | N | O | K | Zn | Cs | Au |
| --- | --- | --- | --- | --- | --- | --- | --- | --- |
| 100 | 42% | 48% | 23% | 43% | 32% | 24% | 38% | 18% |

The bars cover the sampling alone. Incoherent scattering, absorption, scattering by several phonons and the modes' widths are left out, as is which Q and E an instrument can reach. In S16 42% of the rms force at 100 K isn't harmonic, so its values at that temperature and above are rough. No separate long-range electric term is added to the phonons, so the splitting of longitudinal from transverse optical modes is missing at Γ and rough near it. Ordinary hydrogen scatters mostly incoherently, so a measured spectrum would follow its own motion instead.

## Powder patterns and thermal motion of polymorph S16

DFT here is VASP in r²SCAN+rVV10.

The phonons here are calculated in the learned interatomic potential that was used for the structure search.

A powder pattern is how a laboratory would recognise the phase. The lines' places follow from the cell by Bragg's law, λ = 2d sin θ, and their strengths from the structure factor F = Σ f·exp(−2π² g·U·g)·exp(2πi g·r), summed over the atoms. Here g is the reciprocal vector of length 1/d, r an atom's place, U its tensor of mean square displacements, and f its scattering strength. For X-rays f starts at the atomic number and falls with sin θ/λ, and for neutrons it's a fixed length, which doesn't grow with the atomic number. Both come from standard tables for neutral, natural atoms. The wavelength is set to λ = 1.5406 Å (copper Kα₁) throughout.

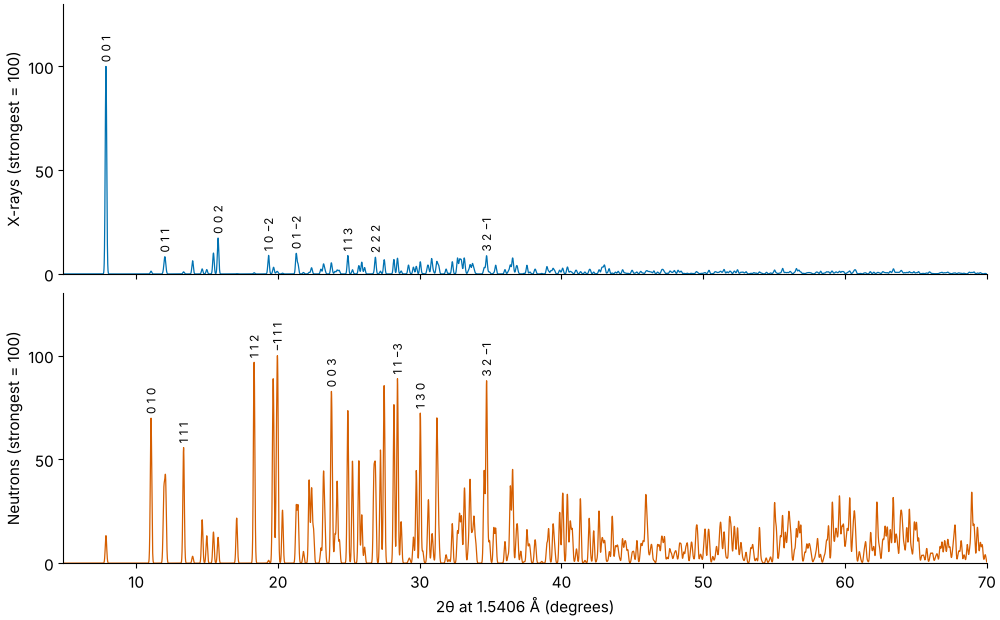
The calculated powder pattern of S16, for X-rays (top) and neutrons (bottom). Lines are given a full width of 0.12°, and some strong peaks are labelled, in the conventional cell of S16, by the reflection that adds the most at their top.

### Polymorph S16

DFT's static cell, in P1, has a = 8.285, b = 9.060 and c = 11.402 Å, with α = 75.9°, β = 85.5° and γ = 63.7°. The thermal strain comes from the learned potential's phonons in twelve strained cells. To first order it is the elastic compliance times Σ E·γ/V, where E is a mode's energy with its zero-point part, γ its Grüneisen tensor and V the volume. At 300 K that gives 0.23%, 1.66% and 1.31% along a, b and c. The cell then has a = 8.304, b = 9.209 and c = 11.550 Å, with α = 76.7°, β = 86.6° and γ = 63.2°, which is 3.1% larger in volume. The fractional coordinates are left as DFT's.

#### Thermal motion

An atom of mass m has U = Σ E·e·e*/(m·ω²), averaged over the mesh's wave vectors and summed over the branches, where E is a mode's energy with its zero-point part and e the atom's part of its eigenvector. These come from the learned potential's harmonic phonons, on a mesh of 8×8×6. A finite mesh misses a little of the longest waves' motion. At 300 K the distinct sites have the following, in Å², with B = 8π²U for the mean.

| Element and Wyckoff letter | x | y | z | Least U | Middle | Greatest | Mean U | B |
| --- | --- | --- | --- | --- | --- | --- | --- | --- |
| H a | 0.6975 | 0.7182 | 0.6656 | 0.0259 | 0.0396 | 0.0687 | 0.0447 | 3.53 |
| H a | 0.9987 | 0.8524 | 0.7964 | 0.0284 | 0.0385 | 0.0509 | 0.0393 | 3.10 |
| H a | 0.1930 | 0.9454 | 0.2051 | 0.0241 | 0.0377 | 0.0609 | 0.0409 | 3.23 |
| H a | 0.6369 | 0.9429 | 0.1477 | 0.0256 | 0.0391 | 0.0614 | 0.0420 | 3.32 |
| H a | 0.2007 | 0.0271 | 0.8492 | 0.0244 | 0.0389 | 0.0656 | 0.0429 | 3.39 |
| H a | 0.6995 | 0.2831 | 0.8986 | 0.0262 | 0.0334 | 0.0455 | 0.0351 | 2.77 |
| H a | 0.9299 | 0.2675 | 0.2414 | 0.0278 | 0.0537 | 0.1641 | 0.0819 | 6.46 |
| H a | 0.7781 | 0.7784 | 0.7582 | 0.0302 | 0.0359 | 0.0534 | 0.0398 | 3.14 |
| H a | 0.9591 | 0.3959 | 0.8429 | 0.0275 | 0.0374 | 0.0970 | 0.0539 | 4.26 |
| H a | 0.4642 | 0.2624 | 0.8487 | 0.0204 | 0.0426 | 0.0458 | 0.0363 | 2.86 |
| H a | 0.5841 | 0.7023 | 0.0624 | 0.0292 | 0.0407 | 0.0609 | 0.0436 | 3.44 |
| H a | 0.3576 | 0.1048 | 0.2270 | 0.0245 | 0.0338 | 0.0426 | 0.0336 | 2.65 |
| N a | 0.8974 | 0.4828 | 0.5810 | 0.0229 | 0.0286 | 0.0653 | 0.0389 | 3.07 |
| N a | 0.1152 | 0.5505 | 0.3591 | 0.0178 | 0.0340 | 0.0493 | 0.0337 | 2.66 |
| N a | 0.3561 | 0.6221 | 0.7048 | 0.0166 | 0.0218 | 0.0322 | 0.0235 | 1.86 |
| N a | 0.8037 | 0.1538 | 0.7245 | 0.0208 | 0.0239 | 0.0290 | 0.0246 | 1.94 |
| N a | 0.2178 | 0.9934 | 0.4175 | 0.0244 | 0.0318 | 0.0968 | 0.0510 | 4.02 |
| N a | 0.6329 | 0.1930 | 0.2960 | 0.0196 | 0.0330 | 0.0453 | 0.0326 | 2.58 |
| O a | 0.2065 | 0.9380 | 0.1189 | 0.0130 | 0.0213 | 0.0274 | 0.0206 | 1.62 |
| O a | 0.9600 | 0.7639 | 0.8290 | 0.0179 | 0.0244 | 0.0289 | 0.0237 | 1.87 |
| O a | 0.3252 | 0.9959 | 0.8679 | 0.0158 | 0.0206 | 0.0297 | 0.0220 | 1.74 |
| O a | 0.6015 | 0.9002 | 0.0890 | 0.0160 | 0.0221 | 0.0404 | 0.0262 | 2.07 |
| O a | 0.8960 | 0.3834 | 0.1972 | 0.0158 | 0.0228 | 0.0541 | 0.0309 | 2.44 |
| O a | 0.6986 | 0.2764 | 0.9871 | 0.0151 | 0.0198 | 0.0313 | 0.0220 | 1.74 |
| O a | 0.9587 | 0.0856 | 0.7719 | 0.0234 | 0.0414 | 0.0492 | 0.0380 | 3.00 |
| O a | 0.4387 | 0.6636 | 0.6212 | 0.0168 | 0.0398 | 0.0835 | 0.0467 | 3.69 |
| O a | 0.6812 | 0.0541 | 0.2702 | 0.0287 | 0.0386 | 0.0533 | 0.0402 | 3.17 |
| O a | 0.1652 | 0.9944 | 0.5216 | 0.0253 | 0.0589 | 0.0782 | 0.0541 | 4.27 |
| O a | 0.7757 | 0.6343 | 0.5471 | 0.0221 | 0.0380 | 0.0753 | 0.0451 | 3.56 |
| O a | 0.9736 | 0.6495 | 0.3000 | 0.0318 | 0.0423 | 0.0617 | 0.0452 | 3.57 |
| O a | 0.1169 | 0.9942 | 0.3375 | 0.0262 | 0.0366 | 0.5106 | 0.1911 | 15.09 |
| O a | 0.6571 | 0.2028 | 0.3993 | 0.0192 | 0.0576 | 0.1297 | 0.0688 | 5.43 |
| O a | 0.9258 | 0.3804 | 0.5181 | 0.0359 | 0.0511 | 0.0828 | 0.0566 | 4.47 |
| O a | 0.1713 | 0.5843 | 0.4420 | 0.0199 | 0.0557 | 0.1105 | 0.0621 | 4.90 |
| O a | 0.2506 | 0.5598 | 0.6952 | 0.0192 | 0.0255 | 0.0471 | 0.0306 | 2.42 |
| O a | 0.7647 | 0.0947 | 0.6501 | 0.0227 | 0.0408 | 0.0610 | 0.0415 | 3.28 |
| O a | 0.3714 | 0.6402 | 0.8122 | 0.0186 | 0.0222 | 0.0516 | 0.0308 | 2.43 |
| O a | 0.2117 | 0.4061 | 0.3334 | 0.0184 | 0.0318 | 0.0584 | 0.0362 | 2.86 |
| O a | 0.3679 | 0.9910 | 0.3880 | 0.0331 | 0.0482 | 0.0664 | 0.0492 | 3.89 |
| O a | 0.6823 | 0.2847 | 0.7550 | 0.0237 | 0.0355 | 0.0638 | 0.0410 | 3.24 |
| O a | 0.9872 | 0.4419 | 0.6763 | 0.0293 | 0.0436 | 0.1709 | 0.0812 | 6.41 |
| O a | 0.5593 | 0.3310 | 0.2148 | 0.0190 | 0.0299 | 0.0478 | 0.0322 | 2.54 |
| O a | 0.3758 | 0.2814 | 0.9110 | 0.0150 | 0.0186 | 0.0238 | 0.0192 | 1.51 |
| O a | 0.5801 | 0.6296 | 0.0138 | 0.0199 | 0.0285 | 0.0309 | 0.0265 | 2.09 |
| O a | 0.9874 | 0.4123 | 0.9181 | 0.0159 | 0.0249 | 0.0499 | 0.0303 | 2.39 |
| O a | 0.6639 | 0.7888 | 0.7264 | 0.0207 | 0.0243 | 0.0438 | 0.0296 | 2.34 |
| O a | 0.3164 | 0.1865 | 0.1494 | 0.0132 | 0.0178 | 0.0223 | 0.0178 | 1.40 |
| O a | 0.2143 | 0.5196 | 0.0467 | 0.0124 | 0.0179 | 0.0207 | 0.0170 | 1.34 |
| K a | 0.9080 | 0.8755 | 0.4971 | 0.0308 | 0.0350 | 0.0699 | 0.0452 | 3.57 |
| Zn a | 0.1155 | 0.4065 | 0.1764 | 0.0139 | 0.0184 | 0.0234 | 0.0186 | 1.47 |
| Zn a | 0.3501 | 0.0711 | 0.0109 | 0.0124 | 0.0182 | 0.0254 | 0.0187 | 1.48 |
| Zn a | 0.4579 | 0.3210 | 0.0605 | 0.0132 | 0.0156 | 0.0229 | 0.0172 | 1.36 |
| Zn a | 0.8027 | 0.4257 | 0.0335 | 0.0147 | 0.0221 | 0.0305 | 0.0225 | 1.77 |
| Zn a | 0.1514 | 0.5199 | 0.8791 | 0.0154 | 0.0182 | 0.0201 | 0.0179 | 1.41 |
| Zn a | 0.4927 | 0.7711 | 0.8542 | 0.0170 | 0.0253 | 0.0277 | 0.0234 | 1.84 |
| Cs a | 0.5758 | 0.5969 | 0.3488 | 0.0291 | 0.0414 | 0.0781 | 0.0495 | 3.91 |
| Cs a | 0.3573 | 0.1960 | 0.6005 | 0.0278 | 0.0408 | 0.0505 | 0.0397 | 3.13 |
| Au a | 0.9447 | 0.0844 | 0.0524 | 0.0161 | 0.0191 | 0.0319 | 0.0223 | 1.76 |
| Au a | 0.7974 | 0.8398 | 0.9670 | 0.0155 | 0.0215 | 0.0298 | 0.0223 | 1.76 |
| Au a | 0.2031 | 0.7279 | 0.0832 | 0.0121 | 0.0162 | 0.0202 | 0.0161 | 1.27 |

| T (K) | Mean U of H | Mean U of N | Mean U of O | Mean U of K | Mean U of Zn | Mean U of Cs | Mean U of Au |
| --- | --- | --- | --- | --- | --- | --- | --- |
| 0 | 0.0190 | 0.0043 | 0.0061 | 0.0052 | 0.0024 | 0.0032 | 0.0016 |
| 100 | 0.0255 | 0.0125 | 0.0157 | 0.0160 | 0.0071 | 0.0151 | 0.0069 |
| 200 | 0.0345 | 0.0232 | 0.0289 | 0.0304 | 0.0133 | 0.0298 | 0.0136 |
| 300 | 0.0445 | 0.0341 | 0.0425 | 0.0452 | 0.0197 | 0.0446 | 0.0203 |
| 400 | 0.0550 | 0.0450 | 0.0563 | 0.0601 | 0.0262 | 0.0594 | 0.0270 |
| 600 | 0.0772 | 0.0671 | 0.0840 | 0.0900 | 0.0391 | 0.0891 | 0.0404 |
| 900 | 0.1116 | 0.1003 | 0.1256 | 0.1348 | 0.0586 | 0.1336 | 0.0606 |

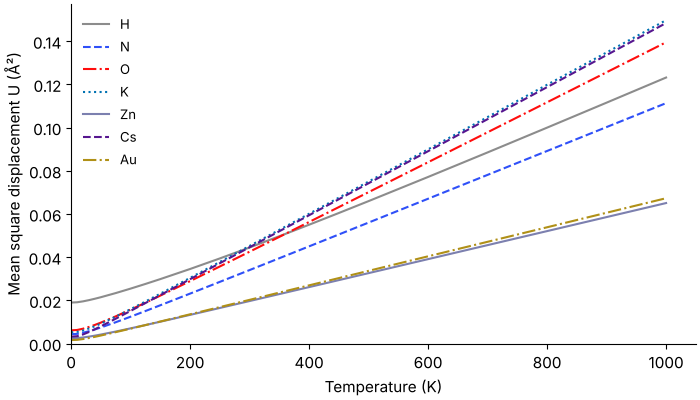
The harmonic mean square displacement along one direction in S16, averaged over directions and over each element's atoms. What remains at 0 K is zero-point motion.

#### The strongest X-ray line, worked through

For 0 0 1, d = 11.2257 Å, so 2θ = 7.87° and sin θ/λ = 0.0445 per Å. Each element's sum is over its atoms in the calculated cell of 60, and holds their phases and thermal factors.

| Element | f (electrons) | Sum, real part | Imaginary part |
| --- | --- | --- | --- |
| H | 0.97 | 4.326 | −1.730 |
| N | 6.82 | −3.086 | −0.207 |
| O | 7.84 | −0.040 | −0.928 |
| K | 18.35 | −0.992 | 0.018 |
| Zn | 29.52 | 4.667 | 0.061 |
| Cs | 53.81 | −1.381 | 0.220 |
| Au | 78.14 | 2.780 | 0.615 |

Adding f times each sum gives |F| = 250.7 electrons. The line's strength is |F|² times the number of equivalent reflections, 2, times the Lorentz and polarisation factor (1 + cos²2θ)/(sin²θ·cos θ) = 421.8. Neutrons have the same form without the factor 1 + cos²2θ.

#### Lines

From 2θ = 3.1° to 70°, 532 distinct reflections reach 1% of the strongest for X-rays or for neutrons. These are the 150 strongest. Reflections that overlap are listed apart.

| h k l | d (Å) | 2θ (°) | Equivalents | X-ray F (electrons) | X-ray strength (strongest = 100) | Neutron F (fm) | Neutron strength (strongest = 100) |
| --- | --- | --- | --- | --- | --- | --- | --- |
| 0 0 1 | 11.2257 | 7.87 | 2 | 250.7 | 100.0 | 10.3 | 13.7 |
| 0 1 0 | 8.0022 | 11.05 | 2 | 40.9 | 1.3 | 33.1 | 72.2 |
| 1 0 0 | 7.4018 | 11.95 | 2 | 50.2 | 1.7 | 23.1 | 30.3 |
| 0 1 1 | 7.3569 | 12.02 | 2 | 99.3 | 6.7 | 16.4 | 15.0 |
| 1 1 0 | 7.3192 | 12.08 | 2 | 56.5 | 2.1 | 24.7 | 33.7 |
| 1 1 1 | 6.6298 | 13.34 | 2 | 43.1 | 1.0 | 35.6 | 57.6 |
| 1 0 1 | 6.0398 | 14.65 | 2 | 73.3 | 2.4 | 23.9 | 21.6 |
| 0 1 −1 | 5.9102 | 14.98 | 2 | 69.8 | 2.1 | 19.4 | 13.6 |
| 1 1 −1 | 5.7303 | 15.45 | 2 | 157.4 | 10.1 | 21.3 | 15.5 |
| 0 0 2 | 5.6128 | 15.78 | 2 | 210.7 | 17.3 | 19.8 | 12.9 |
| 0 1 2 | 5.1843 | 17.09 | 2 | 21.1 | 0.1 | 28.3 | 22.4 |
| 1 1 2 | 4.8390 | 18.32 | 2 | 45.5 | 0.6 | 64.0 | 100.0 |
| 1 0 −2 | 4.5861 | 19.34 | 2 | 186.8 | 8.9 | 8.1 | 1.4 |
| 1 −1 0 | 4.5142 | 19.65 | 2 | 58.9 | 0.9 | 56.2 | 67.1 |
| 1 2 1 | 4.5028 | 19.70 | 2 | 103.7 | 2.7 | 40.8 | 35.2 |
| 1 2 0 | 4.4582 | 19.90 | 2 | 57.7 | 0.8 | 45.9 | 43.6 |
| −1 1 1 | 4.4409 | 19.98 | 2 | 59.9 | 0.9 | 65.0 | 86.9 |
| 1 0 2 | 4.3667 | 20.32 | 2 | 40.2 | 0.4 | 36.4 | 26.4 |
| 0 1 −2 | 4.1699 | 21.29 | 2 | 214.3 | 9.7 | 38.8 | 27.3 |
| 1 1 −2 | 4.1483 | 21.40 | 2 | 98.1 | 2.0 | 25.4 | 11.6 |
| 2 1 0 | 4.1443 | 21.42 | 2 | 112.4 | 2.6 | 30.2 | 16.4 |
| 0 2 0 | 4.0011 | 22.20 | 2 | 64.7 | 0.8 | 49.6 | 41.2 |
| 1 −1 1 | 3.9744 | 22.35 | 2 | 90.9 | 1.6 | 32.3 | 17.3 |
| 2 1 1 | 3.9674 | 22.39 | 2 | 93.2 | 1.6 | 37.0 | 22.5 |
| 1 2 2 | 3.9467 | 22.51 | 2 | 9.5 | 0.0 | 31.2 | 15.9 |
| −1 1 2 | 3.8288 | 23.21 | 2 | 161.2 | 4.6 | 52.6 | 42.6 |
| 2 1 −1 | 3.8129 | 23.31 | 2 | 100.2 | 1.7 | 35.0 | 18.7 |
| 0 0 3 | 3.7419 | 23.76 | 2 | 170.8 | 4.9 | 69.4 | 70.9 |
| 0 1 3 | 3.7318 | 23.83 | 2 | 78.4 | 1.0 | 44.4 | 28.8 |
| 2 0 0 | 3.7009 | 24.03 | 2 | 86.6 | 1.2 | 31.3 | 14.1 |
| 0 2 2 | 3.6785 | 24.18 | 2 | 107.6 | 1.9 | 53.4 | 40.5 |
| 2 2 1 | 3.6539 | 24.34 | 2 | 56.6 | 0.5 | 27.0 | 10.3 |
| 2 0 −1 | 3.5692 | 24.93 | 2 | 83.4 | 1.1 | 68.6 | 63.2 |
| 1 1 3 | 3.5684 | 24.93 | 2 | 227.9 | 7.8 | 31.0 | 12.9 |
| 0 2 −1 | 3.5234 | 25.26 | 2 | 117.5 | 2.0 | 62.3 | 50.8 |
| 2 0 1 | 3.4628 | 25.71 | 2 | 168.5 | 4.0 | 63.5 | 51.0 |
| 2 1 2 | 3.4358 | 25.91 | 2 | 201.9 | 5.7 | 44.0 | 24.1 |
| 2 2 −1 | 3.3277 | 26.77 | 2 | 53.6 | 0.4 | 59.9 | 41.9 |
| 2 2 2 | 3.3149 | 26.87 | 2 | 249.2 | 8.0 | 61.3 | 43.7 |
| 1 0 3 | 3.2730 | 27.22 | 2 | 100.9 | 1.3 | 49.3 | 27.6 |
| 1 −1 2 | 3.2718 | 27.23 | 2 | 21.9 | 0.1 | 50.6 | 29.0 |
| 1 2 3 | 3.2453 | 27.46 | 2 | 97.6 | 1.2 | 50.3 | 28.2 |
| 2 1 −2 | 3.2407 | 27.50 | 2 | 220.3 | 6.0 | 76.9 | 65.7 |
| 2 0 −2 | 3.1646 | 28.18 | 2 | 171.5 | 3.4 | 54.0 | 31.0 |
| 1 2 −2 | 3.1637 | 28.18 | 2 | 174.4 | 3.5 | 67.4 | 48.2 |
| −1 1 3 | 3.1374 | 28.42 | 2 | 112.1 | 1.4 | 30.4 | 9.6 |
| 1 1 −3 | 3.1367 | 28.43 | 2 | 231.9 | 6.2 | 88.7 | 82.2 |
| 0 2 3 | 3.1094 | 28.69 | 2 | 113.5 | 1.4 | 44.9 | 20.7 |
| 2 0 2 | 3.0199 | 29.56 | 2 | 176.0 | 3.3 | 36.5 | 12.9 |
| 1 −2 0 | 2.9998 | 29.76 | 2 | 187.9 | 3.7 | 69.4 | 46.1 |
| 1 3 0 | 2.9723 | 30.04 | 2 | 240.1 | 5.9 | 89.1 | 74.7 |
| 2 3 1 | 2.9173 | 30.62 | 2 | 166.4 | 2.7 | 56.4 | 28.8 |
| −2 1 1 | 2.8935 | 30.88 | 2 | 165.3 | 2.6 | 37.9 | 12.8 |
| 2 2 −2 | 2.8652 | 31.19 | 2 | 177.7 | 3.0 | 75.8 | 50.3 |
| 0 1 4 | 2.8597 | 31.25 | 2 | 90.7 | 0.8 | 34.3 | 10.2 |
| 2 3 0 | 2.8590 | 31.26 | 2 | 138.4 | 1.8 | 48.6 | 20.6 |
| 2 2 3 | 2.8516 | 31.34 | 2 | 190.9 | 3.4 | 38.3 | 12.8 |
| 1 −2 1 | 2.7689 | 32.31 | 2 | 226.5 | 4.5 | 39.2 | 12.6 |
| 0 3 1 | 2.7394 | 32.66 | 2 | 298.5 | 7.6 | 43.9 | 15.5 |
| 3 1 0 | 2.7289 | 32.79 | 2 | 163.8 | 2.3 | 41.7 | 13.9 |
| 2 −1 1 | 2.7268 | 32.82 | 2 | 219.5 | 4.1 | 35.5 | 10.1 |
| 3 2 0 | 2.7164 | 32.95 | 2 | 181.4 | 2.7 | 44.6 | 15.8 |
| 3 2 1 | 2.7019 | 33.13 | 2 | 275.3 | 6.2 | 34.0 | 9.1 |
| 2 0 −3 | 2.7009 | 33.14 | 2 | 76.8 | 0.5 | 47.3 | 17.5 |
| 2 1 −3 | 2.6966 | 33.20 | 2 | 159.0 | 2.1 | 47.2 | 17.4 |
| 1 0 −4 | 2.6695 | 33.54 | 2 | 193.6 | 3.0 | 70.2 | 37.7 |
| 1 2 4 | 2.6577 | 33.70 | 2 | 150.0 | 1.8 | 35.7 | 9.7 |
| 1 3 3 | 2.6481 | 33.82 | 2 | 166.9 | 2.2 | 52.4 | 20.7 |
| 3 1 −1 | 2.6387 | 33.95 | 2 | 45.9 | 0.2 | 36.3 | 9.8 |
| 1 2 −3 | 2.5949 | 34.54 | 2 | 39.7 | 0.1 | 65.9 | 31.5 |
| 0 2 4 | 2.5922 | 34.57 | 2 | 159.8 | 1.9 | 44.6 | 14.4 |
| 3 2 −1 | 2.5825 | 34.71 | 2 | 296.6 | 6.5 | 89.6 | 57.6 |
| 1 0 4 | 2.5810 | 34.73 | 2 | 173.2 | 2.2 | 68.5 | 33.7 |
| 2 0 3 | 2.5668 | 34.93 | 2 | 110.2 | 0.9 | 38.6 | 10.6 |
| 3 2 2 | 2.5457 | 35.23 | 2 | 80.1 | 0.5 | 49.5 | 17.1 |
| 2 3 3 | 2.5365 | 35.36 | 2 | 242.2 | 4.2 | 49.2 | 16.8 |
| 1 1 −4 | 2.4919 | 36.01 | 2 | 174.3 | 2.1 | 40.0 | 10.7 |
| 0 2 −3 | 2.4668 | 36.39 | 2 | 113.5 | 0.9 | 46.1 | 14.0 |
| 3 3 1 | 2.4664 | 36.40 | 2 | 198.2 | 2.6 | 54.9 | 19.9 |
| 1 −2 2 | 2.4572 | 36.54 | 2 | 264.1 | 4.6 | 59.4 | 23.1 |
| 2 −1 2 | 2.4557 | 36.56 | 2 | 189.1 | 2.4 | 60.5 | 23.9 |
| 3 1 −2 | 2.4337 | 36.90 | 2 | 71.4 | 0.3 | 40.6 | 10.6 |
| 2 1 4 | 2.3926 | 37.56 | 2 | 258.3 | 4.2 | 51.5 | 16.5 |
| 3 0 −2 | 2.3022 | 39.10 | 2 | 86.8 | 0.4 | 46.4 | 12.4 |
| −2 2 1 | 2.2844 | 39.41 | 2 | 176.5 | 1.8 | 52.8 | 15.9 |
| −1 3 1 | 2.2594 | 39.87 | 2 | 71.5 | 0.3 | 61.7 | 21.2 |
| 1 1 5 | 2.2485 | 40.07 | 2 | 188.3 | 1.9 | 59.3 | 19.5 |
| 2 3 4 | 2.2462 | 40.11 | 2 | 119.1 | 0.8 | 52.4 | 15.2 |
| 1 4 2 | 2.2311 | 40.39 | 2 | 178.6 | 1.7 | 60.7 | 20.1 |
| 2 4 0 | 2.2291 | 40.43 | 2 | 155.1 | 1.3 | 49.7 | 13.4 |
| −2 2 2 | 2.2204 | 40.60 | 2 | 83.1 | 0.4 | 45.9 | 11.4 |
| 1 −3 0 | 2.2118 | 40.76 | 2 | 64.8 | 0.2 | 45.8 | 11.2 |
| 3 1 −3 | 2.1826 | 41.33 | 2 | 120.3 | 0.7 | 71.9 | 27.0 |
| −2 1 4 | 2.1522 | 41.95 | 2 | 66.1 | 0.2 | 49.5 | 12.5 |
| −1 1 5 | 2.1519 | 41.95 | 2 | 155.7 | 1.2 | 41.7 | 8.9 |
| 2 4 3 | 2.1363 | 42.27 | 2 | 137.9 | 0.9 | 56.6 | 16.1 |
| 1 0 5 | 2.1187 | 42.64 | 2 | 122.2 | 0.7 | 47.1 | 11.0 |
| 3 3 −2 | 2.1183 | 42.65 | 2 | 77.9 | 0.3 | 53.0 | 13.9 |
| 3 −1 0 | 2.1059 | 42.91 | 2 | 216.1 | 2.2 | 42.2 | 8.7 |
| 2 3 −3 | 2.0757 | 43.57 | 2 | 83.6 | 0.3 | 56.3 | 15.1 |
| 2 2 −4 | 2.0741 | 43.60 | 2 | 52.9 | 0.1 | 43.4 | 9.0 |
| 4 3 0 | 1.9993 | 45.32 | 2 | 126.8 | 0.7 | 46.3 | 9.6 |
| 3 4 −1 | 1.9754 | 45.90 | 2 | 16.5 | 0.0 | 46.7 | 9.5 |
| 2 4 4 | 1.9733 | 45.95 | 2 | 108.4 | 0.5 | 50.5 | 11.1 |
| 2 3 5 | 1.9732 | 45.96 | 2 | 121.0 | 0.6 | 57.0 | 14.1 |
| 1 4 4 | 1.9689 | 46.06 | 2 | 135.1 | 0.7 | 45.5 | 9.0 |
| −1 3 4 | 1.9405 | 46.78 | 2 | 152.0 | 0.9 | 45.5 | 8.7 |
| 0 1 6 | 1.9215 | 47.27 | 2 | 123.8 | 0.6 | 54.5 | 12.3 |
| 1 2 6 | 1.8817 | 48.33 | 2 | 124.7 | 0.6 | 46.7 | 8.7 |
| 0 4 4 | 1.8392 | 49.52 | 2 | 157.1 | 0.8 | 47.9 | 8.8 |
| 4 3 −2 | 1.8180 | 50.14 | 2 | 132.1 | 0.6 | 63.7 | 15.2 |
| 3 1 5 | 1.7523 | 52.15 | 2 | 147.7 | 0.7 | 50.4 | 8.9 |
| 1 −4 0 | 1.7436 | 52.44 | 2 | 169.9 | 0.9 | 50.3 | 8.8 |
| 3 4 5 | 1.6977 | 53.97 | 2 | 115.9 | 0.4 | 66.6 | 14.7 |
| 2 1 −6 | 1.6674 | 55.03 | 2 | 260.0 | 1.8 | 94.7 | 28.9 |
| −2 3 4 | 1.6643 | 55.14 | 2 | 90.7 | 0.2 | 55.0 | 9.7 |
| 1 5 −1 | 1.6558 | 55.45 | 2 | 109.8 | 0.3 | 57.0 | 10.4 |
| 3 5 4 | 1.6512 | 55.62 | 2 | 191.4 | 0.9 | 54.6 | 9.5 |
| 5 2 1 | 1.6425 | 55.94 | 2 | 155.4 | 0.6 | 54.8 | 9.4 |
| 2 −3 2 | 1.6399 | 56.03 | 2 | 95.3 | 0.2 | 73.5 | 16.9 |
| 1 4 6 | 1.6254 | 56.58 | 2 | 160.3 | 0.6 | 54.2 | 9.1 |
| 3 2 6 | 1.6172 | 56.89 | 2 | 67.5 | 0.1 | 61.9 | 11.7 |
| 3 −1 4 | 1.6065 | 57.30 | 2 | 133.5 | 0.4 | 54.7 | 9.1 |
| 4 3 5 | 1.5873 | 58.06 | 2 | 132.5 | 0.4 | 56.0 | 9.3 |
| −4 1 3 | 1.5618 | 59.10 | 2 | 205.5 | 1.0 | 90.8 | 23.8 |
| 0 4 6 | 1.5547 | 59.40 | 2 | 151.1 | 0.5 | 59.5 | 10.1 |
| 4 4 −3 | 1.5499 | 59.60 | 2 | 140.7 | 0.4 | 93.8 | 25.0 |
| 4 3 −4 | 1.5459 | 59.77 | 2 | 202.7 | 0.9 | 68.2 | 13.2 |
| 3 4 −4 | 1.5336 | 60.30 | 2 | 126.3 | 0.3 | 59.5 | 9.9 |
| 5 1 −2 | 1.5329 | 60.33 | 2 | 213.8 | 1.0 | 80.8 | 18.2 |
| 2 6 2 | 1.5276 | 60.56 | 2 | 71.6 | 0.1 | 59.0 | 9.7 |
| −2 4 1 | 1.5256 | 60.65 | 2 | 219.3 | 1.0 | 65.3 | 11.8 |
| 5 1 2 | 1.5254 | 60.66 | 2 | 138.6 | 0.4 | 57.0 | 9.0 |
| 0 1 −7 | 1.5076 | 61.45 | 2 | 154.5 | 0.5 | 58.6 | 9.3 |
| 5 2 −3 | 1.4903 | 62.25 | 2 | 108.5 | 0.2 | 94.5 | 23.8 |
| 5 5 2 | 1.4746 | 62.98 | 2 | 154.0 | 0.5 | 60.2 | 9.5 |
| 1 4 7 | 1.4703 | 63.19 | 2 | 107.6 | 0.2 | 57.7 | 8.7 |
| 2 1 −7 | 1.4658 | 63.41 | 2 | 216.4 | 0.9 | 82.3 | 17.6 |
| 4 6 1 | 1.4559 | 63.89 | 2 | 163.0 | 0.5 | 71.9 | 13.3 |
| 4 3 6 | 1.4527 | 64.05 | 2 | 175.3 | 0.6 | 72.5 | 13.5 |
| 5 5 3 | 1.4429 | 64.53 | 2 | 155.9 | 0.5 | 71.5 | 12.9 |
| −2 4 4 | 1.4427 | 64.54 | 2 | 184.2 | 0.6 | 72.9 | 13.5 |
| −1 4 6 | 1.4353 | 64.92 | 2 | 77.5 | 0.1 | 64.8 | 10.5 |
| 4 2 6 | 1.4329 | 65.04 | 2 | 119.9 | 0.3 | 61.7 | 9.5 |
| 0 5 6 | 1.3817 | 67.77 | 2 | 128.2 | 0.3 | 62.8 | 9.3 |
| 5 4 5 | 1.3741 | 68.19 | 2 | 127.2 | 0.3 | 64.1 | 9.6 |
| 0 6 1 | 1.3612 | 68.93 | 2 | 81.6 | 0.1 | 71.2 | 11.7 |
| 2 5 7 | 1.3612 | 68.93 | 2 | 142.5 | 0.3 | 65.9 | 10.0 |
| 6 3 −1 | 1.3611 | 68.94 | 2 | 70.2 | 0.1 | 62.5 | 9.0 |
| 2 1 8 | 1.3545 | 69.32 | 2 | 66.2 | 0.1 | 67.8 | 10.5 |

### Limits

As a test, six supercells were drawn from the harmonic phonons' own distribution of displacements, with zero-point motion. This is the rms force that the harmonic constants miss in them, as a share of the whole, at the first of 100, 300 and 600 K where it passes 40%. The test's supercell is smaller than the phonons', and has harmonic constants of its own. A large share need not shift an element's mean frequency much.

| T (K) | All atoms of S16 | H | N | O | K | Zn | Cs | Au |
| --- | --- | --- | --- | --- | --- | --- | --- | --- |
| 100 | 42% | 48% | 23% | 43% | 32% | 24% | 38% | 18% |

Texture, absorption, anomalous scattering and diffuse scattering are left out. In S16 42% of the rms force at 100 K isn't harmonic, so its values at that temperature and above are rough. No separate long-range electric term is added to the phonons, so the splitting of longitudinal from transverse optical modes is missing at Γ and rough near it. Ordinary hydrogen gives neutrons a large incoherent background, and the deuteride's strengths would differ.

## Local structure and the atoms' vibrations of polymorph S16

The phonons here are calculated in the learned interatomic potential that was used for the structure search.

Total scattering and X-ray absorption fine structure see distances between atoms, blurred by vibration. Neighbours tend to move together, so the blur is less than their separate motions would give. For two atoms joined by the unit vector d, the mean square relative displacement is σ² = d·U₁·d + d·U₂·d − 2⟨(d·u₁)(d·u₂)⟩, where U is an atom's own mean square displacement and the last term is summed over all the phonons with their phases.

### Polymorph S16

The phonons are the learned potential's, from a supercell of 3180 atoms and a mesh of 8×8×6 wave vectors. Distances are those of its static structure, with no thermal expansion.

#### Near contacts

Each row is a set of contacts that symmetry makes equal, in the first shell of its two elements. Two elements are listed if their shortest distance is within 1.25 times the larger of their nearest-neighbour distances. A shell ends at the widest gap in their distances that begins within 1.35 times the shortest. σ² is in Å². The last column is the share of the two atoms' separate motion at 300 K that their moving together removes.

| Pair | Length (Å) | In the primitive cell | σ² at 20 K | σ² at 100 K | σ² at 200 K | σ² at 300 K | σ² at 450 K | σ² at 600 K | Correlation |
| --- | --- | --- | --- | --- | --- | --- | --- | --- | --- |
| H–O | 0.963 | 1 | 0.0047 | 0.0047 | 0.0047 | 0.0047 | 0.0047 | 0.0047 | 95% |
| H–O | 0.965 | 1 | 0.0047 | 0.0047 | 0.0047 | 0.0047 | 0.0047 | 0.0047 | 90% |
| H–O | 0.965 | 1 | 0.0047 | 0.0047 | 0.0047 | 0.0048 | 0.0048 | 0.0048 | 92% |
| H–O | 0.965 | 1 | 0.0048 | 0.0048 | 0.0048 | 0.0048 | 0.0048 | 0.0048 | 88% |
| H–O | 0.966 | 1 | 0.0048 | 0.0048 | 0.0048 | 0.0048 | 0.0048 | 0.0048 | 90% |
| H–O | 0.967 | 1 | 0.0048 | 0.0048 | 0.0048 | 0.0048 | 0.0048 | 0.0048 | 93% |
| H–O | 0.970 | 1 | 0.0049 | 0.0049 | 0.0049 | 0.0049 | 0.0049 | 0.0049 | 91% |
| H–O | 0.971 | 1 | 0.0049 | 0.0049 | 0.0049 | 0.0049 | 0.0049 | 0.0049 | 90% |
| H–O | 0.987 | 1 | 0.0054 | 0.0054 | 0.0054 | 0.0054 | 0.0054 | 0.0054 | 90% |
| H–O | 0.987 | 1 | 0.0054 | 0.0054 | 0.0054 | 0.0054 | 0.0055 | 0.0055 | 91% |
| H–O | 0.988 | 1 | 0.0054 | 0.0054 | 0.0055 | 0.0055 | 0.0055 | 0.0055 | 88% |
| H–O | 0.988 | 1 | 0.0054 | 0.0054 | 0.0054 | 0.0054 | 0.0055 | 0.0055 | 90% |
| K–H | 3.154 | 1 | 0.0233 | 0.0292 | 0.0393 | 0.0502 | 0.0677 | 0.0860 | 36% |
| K–H | 3.318 | 1 | 0.0240 | 0.0336 | 0.0486 | 0.0644 | 0.0891 | 0.1147 | 20% |
| K–H | 3.643 | 1 | 0.0311 | 0.0446 | 0.0655 | 0.0879 | 0.1233 | 0.1598 | 16% |
| Zn–H | 2.385 | 1 | 0.0153 | 0.0159 | 0.0168 | 0.0183 | 0.0215 | 0.0254 | 63% |
| Zn–H | 2.408 | 1 | 0.0135 | 0.0136 | 0.0141 | 0.0150 | 0.0170 | 0.0194 | 76% |
| Zn–H | 2.422 | 1 | 0.0138 | 0.0140 | 0.0146 | 0.0155 | 0.0177 | 0.0205 | 73% |
| Zn–H | 2.433 | 1 | 0.0145 | 0.0146 | 0.0151 | 0.0162 | 0.0185 | 0.0214 | 68% |
| Zn–H | 2.447 | 1 | 0.0128 | 0.0131 | 0.0136 | 0.0145 | 0.0165 | 0.0190 | 75% |
| Zn–H | 2.472 | 1 | 0.0166 | 0.0168 | 0.0175 | 0.0191 | 0.0226 | 0.0268 | 75% |
| Zn–H | 2.483 | 1 | 0.0138 | 0.0138 | 0.0142 | 0.0151 | 0.0172 | 0.0199 | 73% |
| Zn–H | 2.510 | 1 | 0.0144 | 0.0145 | 0.0151 | 0.0162 | 0.0187 | 0.0217 | 67% |
| Zn–H | 2.515 | 1 | 0.0140 | 0.0144 | 0.0154 | 0.0169 | 0.0197 | 0.0231 | 66% |
| Zn–H | 2.563 | 1 | 0.0161 | 0.0164 | 0.0175 | 0.0193 | 0.0230 | 0.0274 | 66% |
| Zn–H | 2.564 | 1 | 0.0128 | 0.0131 | 0.0141 | 0.0154 | 0.0180 | 0.0210 | 73% |
| Zn–H | 2.565 | 1 | 0.0134 | 0.0138 | 0.0148 | 0.0163 | 0.0192 | 0.0225 | 64% |
| Zn–H | 2.575 | 1 | 0.0146 | 0.0151 | 0.0165 | 0.0184 | 0.0221 | 0.0262 | 65% |
| Zn–H | 2.592 | 1 | 0.0151 | 0.0155 | 0.0166 | 0.0183 | 0.0217 | 0.0258 | 61% |
| Zn–H | 2.598 | 1 | 0.0144 | 0.0154 | 0.0174 | 0.0198 | 0.0241 | 0.0289 | 61% |
| Zn–H | 2.599 | 1 | 0.0155 | 0.0161 | 0.0176 | 0.0198 | 0.0239 | 0.0288 | 67% |
| Zn–H | 2.635 | 1 | 0.0147 | 0.0153 | 0.0167 | 0.0187 | 0.0226 | 0.0271 | 65% |
| Zn–H | 2.640 | 1 | 0.0129 | 0.0132 | 0.0140 | 0.0153 | 0.0178 | 0.0208 | 72% |
| Zn–H | 2.678 | 1 | 0.0162 | 0.0169 | 0.0189 | 0.0216 | 0.0267 | 0.0325 | 55% |
| Zn–H | 2.743 | 1 | 0.0150 | 0.0159 | 0.0180 | 0.0208 | 0.0259 | 0.0316 | 58% |
| Zn–H | 2.748 | 1 | 0.0157 | 0.0174 | 0.0211 | 0.0256 | 0.0329 | 0.0407 | 57% |
| Zn–H | 2.949 | 1 | 0.0173 | 0.0206 | 0.0265 | 0.0329 | 0.0433 | 0.0542 | 43% |
| Zn–H | 3.019 | 1 | 0.0288 | 0.0322 | 0.0392 | 0.0481 | 0.0634 | 0.0799 | 34% |
| Zn–H | 3.194 | 1 | 0.0179 | 0.0216 | 0.0292 | 0.0378 | 0.0516 | 0.0660 | 40% |
| Cs–H | 3.326 | 1 | 0.0212 | 0.0325 | 0.0485 | 0.0652 | 0.0912 | 0.1180 | 24% |
| Cs–H | 3.378 | 1 | 0.0218 | 0.0292 | 0.0402 | 0.0520 | 0.0710 | 0.0909 | 21% |
| Cs–H | 3.388 | 1 | 0.0334 | 0.0378 | 0.0467 | 0.0582 | 0.0781 | 0.0994 | 45% |
| Cs–H | 3.389 | 1 | 0.0424 | 0.0575 | 0.0842 | 0.1144 | 0.1625 | 0.2121 | 42% |
| Cs–H | 3.515 | 1 | 0.0214 | 0.0405 | 0.0660 | 0.0918 | 0.1312 | 0.1711 | 9% |
| Cs–H | 3.692 | 1 | 0.0338 | 0.0508 | 0.0756 | 0.1024 | 0.1446 | 0.1881 | 24% |
| H–Au | 2.452 | 1 | 0.0125 | 0.0133 | 0.0146 | 0.0161 | 0.0187 | 0.0217 | 79% |
| H–Au | 2.465 | 1 | 0.0128 | 0.0129 | 0.0131 | 0.0136 | 0.0149 | 0.0168 | 78% |
| H–Au | 2.465 | 1 | 0.0119 | 0.0122 | 0.0127 | 0.0134 | 0.0148 | 0.0166 | 81% |
| H–Au | 2.505 | 1 | 0.0129 | 0.0130 | 0.0132 | 0.0137 | 0.0151 | 0.0170 | 76% |
| H–Au | 2.586 | 1 | 0.0123 | 0.0129 | 0.0139 | 0.0151 | 0.0174 | 0.0202 | 64% |
| H–Au | 2.605 | 1 | 0.0154 | 0.0167 | 0.0198 | 0.0235 | 0.0296 | 0.0363 | 61% |
| H–Au | 2.618 | 1 | 0.0262 | 0.0273 | 0.0306 | 0.0356 | 0.0449 | 0.0555 | 58% |
| H–Au | 2.963 | 1 | 0.0375 | 0.0488 | 0.0691 | 0.0922 | 0.1293 | 0.1678 | 34% |
| H–Au | 3.024 | 1 | 0.0279 | 0.0324 | 0.0406 | 0.0503 | 0.0668 | 0.0846 | 30% |
| H–Au | 3.058 | 1 | 0.0255 | 0.0297 | 0.0376 | 0.0470 | 0.0627 | 0.0795 | 30% |
| N–O | 1.211 | 1 | 0.0015 | 0.0015 | 0.0015 | 0.0015 | 0.0016 | 0.0016 | 95% |
| N–O | 1.233 | 1 | 0.0016 | 0.0016 | 0.0016 | 0.0016 | 0.0017 | 0.0018 | 97% |
| N–O | 1.234 | 1 | 0.0016 | 0.0016 | 0.0016 | 0.0017 | 0.0017 | 0.0018 | 97% |
| N–O | 1.237 | 1 | 0.0016 | 0.0016 | 0.0016 | 0.0017 | 0.0017 | 0.0018 | 98% |
| N–O | 1.237 | 1 | 0.0016 | 0.0016 | 0.0016 | 0.0017 | 0.0017 | 0.0018 | 97% |
| N–O | 1.237 | 1 | 0.0016 | 0.0016 | 0.0016 | 0.0017 | 0.0017 | 0.0018 | 97% |
| N–O | 1.238 | 1 | 0.0016 | 0.0016 | 0.0016 | 0.0017 | 0.0017 | 0.0018 | 96% |
| N–O | 1.240 | 1 | 0.0017 | 0.0017 | 0.0017 | 0.0017 | 0.0017 | 0.0018 | 98% |
| N–O | 1.243 | 1 | 0.0017 | 0.0017 | 0.0017 | 0.0017 | 0.0017 | 0.0019 | 98% |
| N–O | 1.247 | 1 | 0.0017 | 0.0017 | 0.0017 | 0.0017 | 0.0018 | 0.0019 | 96% |
| N–O | 1.249 | 1 | 0.0017 | 0.0017 | 0.0017 | 0.0018 | 0.0019 | 0.0020 | 96% |
| N–O | 1.255 | 1 | 0.0017 | 0.0017 | 0.0017 | 0.0018 | 0.0018 | 0.0020 | 98% |
| N–O | 1.271 | 1 | 0.0018 | 0.0018 | 0.0018 | 0.0019 | 0.0019 | 0.0021 | 96% |
| N–O | 1.272 | 1 | 0.0018 | 0.0018 | 0.0018 | 0.0019 | 0.0019 | 0.0021 | 98% |
| N–O | 1.273 | 1 | 0.0018 | 0.0018 | 0.0018 | 0.0019 | 0.0019 | 0.0021 | 99% |
| N–O | 1.277 | 1 | 0.0018 | 0.0018 | 0.0019 | 0.0019 | 0.0020 | 0.0021 | 97% |
| N–O | 1.285 | 1 | 0.0019 | 0.0019 | 0.0019 | 0.0019 | 0.0020 | 0.0022 | 97% |
| N–O | 1.296 | 1 | 0.0019 | 0.0020 | 0.0020 | 0.0020 | 0.0022 | 0.0024 | 95% |
| K–N | 3.225 | 1 | 0.0059 | 0.0085 | 0.0139 | 0.0198 | 0.0289 | 0.0381 | 75% |
| K–N | 3.259 | 1 | 0.0066 | 0.0108 | 0.0186 | 0.0269 | 0.0395 | 0.0523 | 73% |
| K–N | 3.333 | 1 | 0.0066 | 0.0110 | 0.0189 | 0.0273 | 0.0402 | 0.0532 | 55% |
| K–N | 3.586 | 1 | 0.0082 | 0.0159 | 0.0287 | 0.0419 | 0.0619 | 0.0822 | 52% |
| K–N | 3.845 | 1 | 0.0070 | 0.0115 | 0.0199 | 0.0288 | 0.0424 | 0.0561 | 50% |
| K–N | 4.104 | 1 | 0.0121 | 0.0315 | 0.0596 | 0.0882 | 0.1314 | 0.1748 | 9% |
| Cs–N | 3.506 | 1 | 0.0044 | 0.0069 | 0.0117 | 0.0168 | 0.0247 | 0.0326 | 76% |
| Cs–N | 3.538 | 1 | 0.0053 | 0.0098 | 0.0175 | 0.0254 | 0.0375 | 0.0497 | 70% |
| Cs–N | 3.587 | 1 | 0.0052 | 0.0092 | 0.0163 | 0.0237 | 0.0349 | 0.0462 | 65% |
| Cs–N | 3.595 | 1 | 0.0093 | 0.0265 | 0.0507 | 0.0751 | 0.1120 | 0.1490 | 25% |
| Cs–N | 3.631 | 1 | 0.0056 | 0.0106 | 0.0191 | 0.0279 | 0.0412 | 0.0546 | 60% |
| Cs–N | 3.676 | 1 | 0.0056 | 0.0109 | 0.0198 | 0.0289 | 0.0428 | 0.0568 | 66% |
| Cs–N | 3.881 | 1 | 0.0062 | 0.0140 | 0.0259 | 0.0382 | 0.0566 | 0.0752 | 39% |
| Cs–N | 4.004 | 1 | 0.0101 | 0.0303 | 0.0583 | 0.0866 | 0.1292 | 0.1719 | 18% |
| Cs–N | 4.034 | 1 | 0.0068 | 0.0158 | 0.0294 | 0.0433 | 0.0642 | 0.0853 | 36% |
| Cs–N | 4.201 | 1 | 0.0072 | 0.0187 | 0.0353 | 0.0521 | 0.0775 | 0.1030 | 24% |
| Cs–N | 4.347 | 1 | 0.0105 | 0.0323 | 0.0623 | 0.0926 | 0.1383 | 0.1841 | 4% |
| Cs–N | 4.411 | 1 | 0.0073 | 0.0197 | 0.0374 | 0.0554 | 0.0825 | 0.1097 | 16% |
| K–O | 2.758 | 1 | 0.0071 | 0.0094 | 0.0149 | 0.0211 | 0.0308 | 0.0406 | 70% |
| K–O | 2.772 | 1 | 0.0072 | 0.0098 | 0.0157 | 0.0223 | 0.0325 | 0.0429 | 74% |
| K–O | 2.772 | 1 | 0.0075 | 0.0113 | 0.0192 | 0.0276 | 0.0406 | 0.0537 | 57% |
| K–O | 2.784 | 1 | 0.0074 | 0.0099 | 0.0158 | 0.0225 | 0.0328 | 0.0433 | 80% |
| K–O | 2.827 | 1 | 0.0091 | 0.0132 | 0.0220 | 0.0317 | 0.0467 | 0.0618 | 59% |
| K–O | 2.882 | 1 | 0.0093 | 0.0148 | 0.0254 | 0.0369 | 0.0544 | 0.0721 | 64% |
| K–O | 2.986 | 1 | 0.0114 | 0.0215 | 0.0387 | 0.0567 | 0.0842 | 0.1118 | 44% |
| K–O | 3.140 | 1 | 0.0140 | 0.0293 | 0.0543 | 0.0802 | 0.1194 | 0.1587 | 7% |
| Zn–O | 1.911 | 1 | 0.0025 | 0.0026 | 0.0029 | 0.0034 | 0.0043 | 0.0054 | 92% |
| Zn–O | 1.914 | 1 | 0.0026 | 0.0026 | 0.0028 | 0.0032 | 0.0041 | 0.0050 | 90% |
| Zn–O | 1.916 | 1 | 0.0025 | 0.0026 | 0.0028 | 0.0033 | 0.0041 | 0.0051 | 93% |
| Zn–O | 1.921 | 1 | 0.0026 | 0.0026 | 0.0029 | 0.0033 | 0.0043 | 0.0053 | 91% |
| Zn–O | 1.929 | 1 | 0.0026 | 0.0027 | 0.0029 | 0.0034 | 0.0044 | 0.0055 | 94% |
| Zn–O | 1.940 | 1 | 0.0027 | 0.0027 | 0.0031 | 0.0036 | 0.0047 | 0.0059 | 90% |
| Zn–O | 1.961 | 1 | 0.0029 | 0.0029 | 0.0033 | 0.0039 | 0.0050 | 0.0063 | 92% |
| Zn–O | 1.966 | 1 | 0.0028 | 0.0030 | 0.0034 | 0.0041 | 0.0054 | 0.0069 | 88% |
| Zn–O | 1.981 | 1 | 0.0030 | 0.0032 | 0.0036 | 0.0044 | 0.0059 | 0.0075 | 87% |
| Zn–O | 1.983 | 1 | 0.0030 | 0.0032 | 0.0037 | 0.0045 | 0.0060 | 0.0076 | 91% |
| Zn–O | 2.004 | 1 | 0.0030 | 0.0032 | 0.0039 | 0.0049 | 0.0066 | 0.0084 | 88% |
| Zn–O | 2.005 | 1 | 0.0031 | 0.0032 | 0.0039 | 0.0048 | 0.0065 | 0.0083 | 88% |
| Zn–O | 2.008 | 1 | 0.0032 | 0.0033 | 0.0039 | 0.0048 | 0.0065 | 0.0082 | 85% |
| Zn–O | 2.016 | 1 | 0.0032 | 0.0035 | 0.0042 | 0.0053 | 0.0072 | 0.0092 | 84% |
| Zn–O | 2.018 | 1 | 0.0031 | 0.0034 | 0.0041 | 0.0051 | 0.0068 | 0.0087 | 87% |
| Zn–O | 2.030 | 1 | 0.0032 | 0.0035 | 0.0043 | 0.0055 | 0.0074 | 0.0095 | 82% |
| Zn–O | 2.031 | 1 | 0.0035 | 0.0038 | 0.0046 | 0.0058 | 0.0080 | 0.0102 | 84% |
| Zn–O | 2.037 | 1 | 0.0034 | 0.0037 | 0.0046 | 0.0058 | 0.0079 | 0.0101 | 85% |
| Zn–O | 2.047 | 1 | 0.0036 | 0.0039 | 0.0048 | 0.0061 | 0.0084 | 0.0108 | 85% |
| Zn–O | 2.050 | 1 | 0.0035 | 0.0040 | 0.0051 | 0.0065 | 0.0090 | 0.0116 | 79% |
| Zn–O | 2.051 | 1 | 0.0036 | 0.0039 | 0.0047 | 0.0060 | 0.0082 | 0.0106 | 86% |
| Zn–O | 2.051 | 1 | 0.0034 | 0.0036 | 0.0045 | 0.0058 | 0.0079 | 0.0102 | 85% |
| Zn–O | 2.064 | 1 | 0.0037 | 0.0039 | 0.0048 | 0.0061 | 0.0083 | 0.0107 | 84% |
| Zn–O | 2.103 | 1 | 0.0042 | 0.0048 | 0.0065 | 0.0086 | 0.0122 | 0.0158 | 74% |
| Zn–O | 2.116 | 1 | 0.0044 | 0.0051 | 0.0070 | 0.0093 | 0.0132 | 0.0171 | 75% |
| Zn–O | 2.197 | 1 | 0.0048 | 0.0063 | 0.0094 | 0.0130 | 0.0186 | 0.0245 | 68% |
| Zn–O | 2.237 | 1 | 0.0058 | 0.0080 | 0.0128 | 0.0181 | 0.0263 | 0.0347 | 58% |
| Zn–O | 2.464 | 1 | 0.0060 | 0.0097 | 0.0164 | 0.0235 | 0.0345 | 0.0456 | 39% |
| Cs–O | 3.066 | 1 | 0.0064 | 0.0098 | 0.0165 | 0.0238 | 0.0350 | 0.0463 | 69% |
| Cs–O | 3.100 | 1 | 0.0075 | 0.0116 | 0.0198 | 0.0287 | 0.0424 | 0.0561 | 73% |
| Cs–O | 3.121 | 1 | 0.0076 | 0.0123 | 0.0215 | 0.0312 | 0.0461 | 0.0612 | 66% |
| Cs–O | 3.147 | 1 | 0.0072 | 0.0118 | 0.0206 | 0.0299 | 0.0442 | 0.0586 | 62% |
| Cs–O | 3.185 | 1 | 0.0059 | 0.0102 | 0.0177 | 0.0256 | 0.0377 | 0.0500 | 61% |
| Cs–O | 3.198 | 1 | 0.0062 | 0.0104 | 0.0179 | 0.0259 | 0.0382 | 0.0506 | 56% |
| Cs–O | 3.203 | 1 | 0.0082 | 0.0145 | 0.0259 | 0.0378 | 0.0560 | 0.0743 | 63% |
| Cs–O | 3.206 | 1 | 0.0070 | 0.0129 | 0.0226 | 0.0329 | 0.0486 | 0.0645 | 50% |
| Cs–O | 3.239 | 1 | 0.0095 | 0.0194 | 0.0355 | 0.0522 | 0.0775 | 0.1030 | 54% |
| Cs–O | 3.259 | 1 | 0.0086 | 0.0164 | 0.0298 | 0.0436 | 0.0647 | 0.0860 | 63% |
| Cs–O | 3.303 | 1 | 0.0078 | 0.0148 | 0.0261 | 0.0380 | 0.0563 | 0.0747 | 43% |
| Cs–O | 3.307 | 1 | 0.0114 | 0.0216 | 0.0395 | 0.0582 | 0.0865 | 0.1149 | 37% |
| Cs–O | 3.317 | 1 | 0.0086 | 0.0200 | 0.0372 | 0.0549 | 0.0816 | 0.1085 | 25% |
| Cs–O | 3.339 | 1 | 0.0148 | 0.0356 | 0.0675 | 0.1003 | 0.1496 | 0.1992 | 33% |
| Cs–O | 3.349 | 1 | 0.0101 | 0.0205 | 0.0376 | 0.0553 | 0.0822 | 0.1093 | 39% |
| Cs–O | 3.349 | 1 | 0.0106 | 0.0217 | 0.0401 | 0.0591 | 0.0880 | 0.1170 | 38% |
| Cs–O | 3.360 | 1 | 0.0078 | 0.0189 | 0.0353 | 0.0521 | 0.0775 | 0.1030 | 20% |
| Cs–O | 3.517 | 1 | 0.0175 | 0.0480 | 0.0924 | 0.1375 | 0.2055 | 0.2736 | 16% |
| Cs–O | 3.550 | 1 | 0.0111 | 0.0233 | 0.0429 | 0.0633 | 0.0942 | 0.1252 | 19% |
| Cs–O | 3.581 | 1 | 0.0153 | 0.0437 | 0.0840 | 0.1250 | 0.1868 | 0.2488 | −5% |
| Cs–O | 3.697 | 1 | 0.0414 | 0.1609 | 0.3181 | 0.4760 | 0.7133 | 0.9507 | −2% |
| Cs–O | 3.719 | 1 | 0.0117 | 0.0338 | 0.0643 | 0.0953 | 0.1423 | 0.1893 | 12% |
| Cs–O | 3.743 | 1 | 0.0126 | 0.0325 | 0.0619 | 0.0919 | 0.1371 | 0.1824 | 0% |
| Cs–O | 3.914 | 1 | 0.0085 | 0.0212 | 0.0395 | 0.0582 | 0.0866 | 0.1152 | 17% |
| Cs–O | 3.939 | 1 | 0.0077 | 0.0214 | 0.0402 | 0.0594 | 0.0884 | 0.1175 | 14% |
| Cs–O | 3.953 | 1 | 0.0069 | 0.0160 | 0.0292 | 0.0428 | 0.0635 | 0.0843 | 16% |
| Au–O | 1.984 | 1 | 0.0018 | 0.0019 | 0.0020 | 0.0022 | 0.0028 | 0.0034 | 91% |
| Au–O | 2.012 | 1 | 0.0021 | 0.0021 | 0.0022 | 0.0025 | 0.0032 | 0.0039 | 94% |
| Au–O | 2.016 | 1 | 0.0021 | 0.0021 | 0.0023 | 0.0026 | 0.0032 | 0.0040 | 94% |
| Au–O | 2.030 | 1 | 0.0021 | 0.0022 | 0.0024 | 0.0027 | 0.0034 | 0.0042 | 94% |
| Au–O | 2.033 | 1 | 0.0023 | 0.0024 | 0.0026 | 0.0030 | 0.0039 | 0.0048 | 94% |
| Au–O | 2.040 | 1 | 0.0022 | 0.0022 | 0.0024 | 0.0028 | 0.0035 | 0.0044 | 89% |

Where a shell is narrow, a measurement sees its thermal σ² and the static variance of its lengths added together. By kind, and split at any gap of over 0.2 Å, these are:

| Pair | Contacts in the primitive cell | Mean length (Å) | Static variance (Å²) | Thermal σ² at 20 K (Å²) | At 300 K | Range of lengths (Å) | Range of σ² at 300 K |
| --- | --- | --- | --- | --- | --- | --- | --- |
| H–O | 12 | 0.973 | 0.0001 | 0.0050 | 0.0050 | 0.963 to 0.988 | 0.0047 to 0.0055 |
| K–H from 3.15 Å | 2 | 3.236 | 0.0067 | 0.0236 | 0.0573 | 3.154 to 3.318 | 0.0502 to 0.0644 |
| K–H from 3.64 Å | 1 | 3.643 | 0.0000 | 0.0311 | 0.0879 | 3.643 to 3.643 | 0.0879 to 0.0879 |
| Zn–H from 2.38 Å | 21 | 2.551 | 0.0103 | 0.0145 | 0.0179 | 2.385 to 2.748 | 0.0145 to 0.0256 |
| Zn–H from 2.95 Å | 3 | 3.054 | 0.0106 | 0.0213 | 0.0396 | 2.949 to 3.194 | 0.0329 to 0.0481 |
| Cs–H | 6 | 3.448 | 0.0151 | 0.0290 | 0.0807 | 3.326 to 3.692 | 0.0520 to 0.1144 |
| H–Au from 2.45 Å | 7 | 2.528 | 0.0045 | 0.0149 | 0.0187 | 2.452 to 2.618 | 0.0134 to 0.0356 |
| H–Au from 2.96 Å | 3 | 3.015 | 0.0015 | 0.0303 | 0.0631 | 2.963 to 3.058 | 0.0470 to 0.0922 |
| N–O | 18 | 1.252 | 0.0005 | 0.0017 | 0.0018 | 1.211 to 1.296 | 0.0015 to 0.0020 |
| K–N from 3.23 Å | 3 | 3.272 | 0.0020 | 0.0064 | 0.0247 | 3.225 to 3.333 | 0.0198 to 0.0273 |
| K–N from 3.59 Å | 1 | 3.586 | 0.0000 | 0.0082 | 0.0419 | 3.586 to 3.586 | 0.0419 to 0.0419 |
| K–N from 3.85 Å | 1 | 3.845 | 0.0000 | 0.0070 | 0.0288 | 3.845 to 3.845 | 0.0288 to 0.0288 |
| K–N from 4.10 Å | 1 | 4.104 | 0.0000 | 0.0121 | 0.0882 | 4.104 to 4.104 | 0.0882 to 0.0882 |
| Cs–N from 3.51 Å | 6 | 3.589 | 0.0031 | 0.0059 | 0.0330 | 3.506 to 3.676 | 0.0168 to 0.0751 |
| Cs–N from 3.88 Å | 6 | 4.146 | 0.0361 | 0.0080 | 0.0614 | 3.881 to 4.411 | 0.0382 to 0.0926 |
| K–O | 8 | 2.865 | 0.0159 | 0.0091 | 0.0374 | 2.758 to 3.140 | 0.0211 to 0.0802 |
| Zn–O from 1.91 Å | 27 | 2.018 | 0.0063 | 0.0033 | 0.0059 | 1.911 to 2.237 | 0.0032 to 0.0181 |
| Zn–O from 2.46 Å | 1 | 2.464 | 0.0000 | 0.0060 | 0.0235 | 2.464 to 2.464 | 0.0235 to 0.0235 |
| Cs–O | 26 | 3.410 | 0.0701 | 0.0107 | 0.0730 | 3.066 to 3.953 | 0.0238 to 0.4760 |
| Au–O | 6 | 2.019 | 0.0003 | 0.0021 | 0.0027 | 1.984 to 2.040 | 0.0022 to 0.0030 |

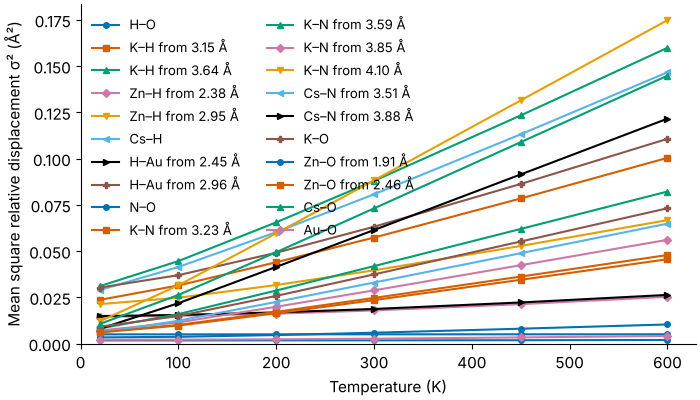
The mean σ² of each kind of near contact in S16. A stiff bond has a small value that rises slowly.

#### Pair distribution

Every pair within 13.5 Å adds a Gaussian of variance σ² at its distance. With ρᵢⱼ(r) the pairs of two elements per Å and per atom, each counted from both of its atoms, ρ the atoms per Å³ and w an element's weight, G(r) = Σ wᵢ·wⱼ·ρᵢⱼ(r)/(⟨w⟩²·r) − 4πr·ρ. Here ρ = 1/12.734. For X-rays w is taken as the atomic number, and for neutrons it is the natural element's scattering length in pymatgen's table. That length is negative for H, whose pairs with the other elements give negative peaks. At 300 K, in 1/Å²:

| r (Å) | X-rays | neutrons |
| --- | --- | --- |
| 1.20 | −0.50 | 5.90 |
| 1.30 | −0.65 | 5.31 |
| 1.40 | −1.37 | −1.30 |
| 1.50 | −1.48 | −1.56 |
| 1.60 | −1.57 | −1.79 |
| 1.70 | −1.66 | −2.02 |
| 1.80 | −1.62 | −1.95 |
| 1.90 | −0.18 | 0.08 |
| 2.00 | 2.46 | 2.64 |
| 2.10 | 0.18 | 1.68 |
| 2.20 | −1.20 | 1.26 |
| 2.30 | −2.01 | −2.57 |
| 2.40 | −2.08 | −3.42 |
| 2.50 | −2.06 | −3.76 |
| 2.60 | −1.93 | −3.20 |
| 2.70 | −1.53 | −2.03 |
| 2.80 | −0.76 | −1.00 |
| 2.90 | 0.41 | −0.17 |
| 3.00 | 1.07 | 0.39 |
| 3.10 | 1.06 | 0.75 |
| 3.20 | 1.99 | 1.13 |
| 3.30 | 3.69 | 1.41 |
| 3.40 | 4.42 | 1.37 |
| 3.50 | 3.34 | 0.93 |
| 3.60 | 1.78 | 0.40 |
| 3.70 | 0.66 | −0.02 |
| 3.80 | −0.14 | −0.28 |
| 3.90 | −0.53 | −0.23 |
| 4.00 | −0.58 | 0.12 |
| 4.10 | −0.62 | 0.10 |
| 4.20 | −0.67 | −0.07 |
| 4.30 | −0.62 | −0.11 |
| 4.40 | −0.47 | 0.00 |
| 4.50 | −0.33 | 0.23 |
| 4.60 | −0.38 | 0.41 |
| 4.70 | −0.43 | 0.52 |
| 4.80 | −0.28 | 0.58 |
| 4.90 | −0.10 | 0.51 |
| 5.00 | −0.12 | 0.34 |
| 5.10 | −0.23 | 0.19 |
| 5.20 | −0.27 | 0.04 |
| 5.30 | −0.19 | −0.20 |
| 5.40 | −0.08 | −0.47 |
| 5.50 | −0.16 | −0.63 |
| 5.60 | −0.41 | −0.62 |
| 5.70 | −0.56 | −0.48 |
| 5.80 | −0.49 | −0.30 |
| 5.90 | −0.35 | −0.15 |
| 6.00 | −0.03 | −0.01 |
| 6.10 | 0.49 | 0.10 |
| 6.20 | 1.01 | 0.17 |
| 6.30 | 1.42 | 0.23 |
| 6.40 | 1.54 | 0.30 |
| 6.50 | 1.18 | 0.27 |
| 6.60 | 0.45 | 0.13 |
| 6.70 | −0.24 | −0.05 |
| 6.80 | −0.61 | −0.15 |
| 6.90 | −0.70 | −0.17 |
| 7.00 | −0.67 | −0.15 |
| 7.10 | −0.64 | −0.14 |
| 7.20 | −0.71 | −0.15 |
| 7.30 | −0.81 | −0.19 |
| 7.40 | −0.76 | −0.22 |
| 7.50 | −0.54 | −0.22 |
| 7.60 | −0.29 | −0.20 |
| 7.70 | −0.21 | −0.18 |
| 7.80 | −0.39 | −0.15 |
| 7.90 | −0.70 | −0.10 |
| 8.00 | −0.78 | 0.01 |

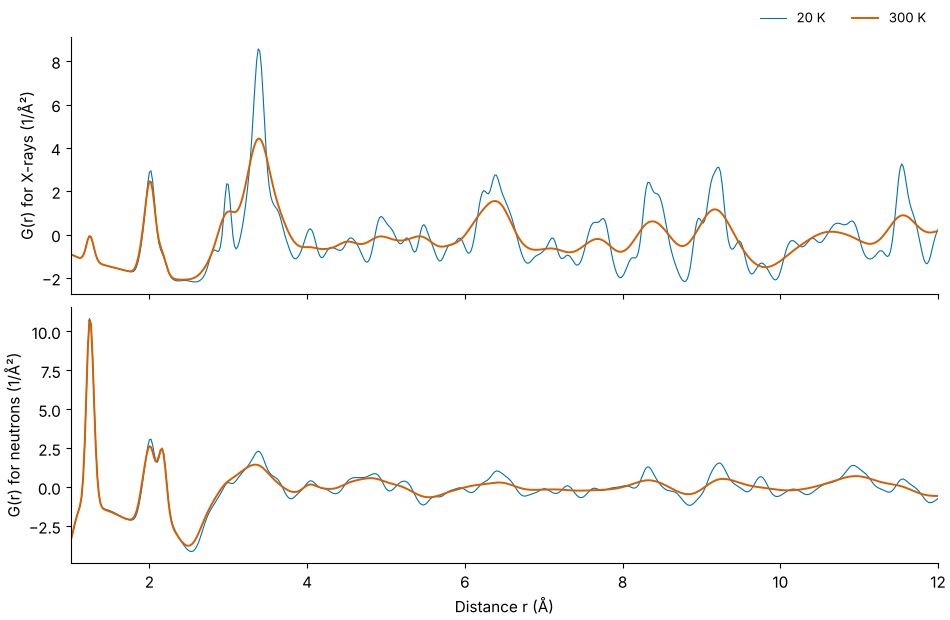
The reduced pair distribution function of S16 at 20 and 300 K, weighted for X-rays and for neutrons. The peaks' widths come from harmonic vibration alone, with no instrument's blur.

#### Kinetic energies and isotopes

An atom's kinetic energy K is half of its share of every mode's energy, and its mean force constant is its mass times its mean square angular frequency. K exceeds the classical 3kT/2 by an amount that, when hot, goes as the force constant over the mass, so among one element's sites the stiffest draws the heavy isotopes most. Modes too soft to count elsewhere are given their classical energy here. For a nominal isotope one unit heavier than the element's mean mass m, whether or not it has one, ln β = (K/kT − 3/2)/(m + 1), to first order in the mass. For the first site below at 300 K that is (162.063/25.852 − 1.5)/(1.01 + 1) = 2374.94×10⁻³. Between two phases at equilibrium the difference of their 1000 ln β is the vibrational part of the fractionation, per thousand. In the heaviest elements the nucleus's size matters more.

| Element | Atoms | Nearest neighbour (Å) | K at 20 K (meV) | K at 300 K | K at 600 K | Force constant (N/m) | 1000 ln β at 300 K | At 600 K |
| --- | --- | --- | --- | --- | --- | --- | --- | --- |
| H | 1 | 0.988 | 159.723 | 162.063 | 174.858 | 250 | 2374.94 | 937.21 |
| H | 1 | 0.970 | 160.286 | 163.097 | 177.826 | 280 | 2394.86 | 965.79 |
| H | 1 | 0.987 | 163.911 | 165.339 | 176.352 | 251 | 2438.04 | 951.60 |
| H | 1 | 0.966 | 158.863 | 162.176 | 177.952 | 287 | 2377.11 | 967.01 |
| H | 1 | 0.965 | 155.323 | 159.464 | 176.551 | 287 | 2324.87 | 953.51 |
| H | 1 | 0.988 | 162.619 | 164.136 | 175.374 | 248 | 2414.88 | 942.18 |
| H | 1 | 0.963 | 153.186 | 158.065 | 175.918 | 289 | 2297.93 | 947.41 |
| H | 1 | 0.987 | 160.004 | 162.665 | 175.703 | 253 | 2386.54 | 945.35 |
| H | 1 | 0.965 | 155.722 | 160.237 | 177.078 | 287 | 2339.76 | 958.59 |
| H | 1 | 0.965 | 159.013 | 161.979 | 177.695 | 287 | 2373.32 | 964.53 |
| H | 1 | 0.967 | 159.926 | 162.899 | 178.062 | 284 | 2391.05 | 968.06 |
| H | 1 | 0.971 | 161.109 | 163.513 | 177.733 | 278 | 2402.86 | 964.89 |
| N | 1 | 1.237 | 87.750 | 95.536 | 114.909 | 962 | 146.30 | 48.14 |
| N | 1 | 1.234 | 87.858 | 95.572 | 114.974 | 964 | 146.39 | 48.22 |
| N | 1 | 1.211 | 88.110 | 95.604 | 115.089 | 970 | 146.47 | 48.37 |
| N | 1 | 1.237 | 87.228 | 95.005 | 114.478 | 949 | 144.93 | 47.58 |
| N | 1 | 1.233 | 87.098 | 95.084 | 114.545 | 951 | 145.13 | 47.67 |
| N | 1 | 1.238 | 87.733 | 95.411 | 114.818 | 958 | 145.98 | 48.02 |
| O | 1 | 0.987 | 47.364 | 59.415 | 90.538 | 429 | 46.96 | 14.77 |
| O | 1 | 0.970 | 42.263 | 57.001 | 89.408 | 424 | 41.47 | 13.48 |
| O | 1 | 0.965 | 38.989 | 55.278 | 88.503 | 408 | 37.55 | 12.46 |
| O | 1 | 0.966 | 40.607 | 56.265 | 89.060 | 421 | 39.79 | 13.09 |
| O | 1 | 0.963 | 39.418 | 55.690 | 88.724 | 416 | 38.48 | 12.71 |
| O | 1 | 0.988 | 45.489 | 58.369 | 89.957 | 413 | 44.58 | 14.11 |
| O | 1 | 1.247 | 41.845 | 60.221 | 90.776 | 372 | 48.79 | 15.04 |
| O | 1 | 1.211 | 43.972 | 62.509 | 92.651 | 436 | 54.00 | 17.17 |
| O | 1 | 1.240 | 42.446 | 60.803 | 91.230 | 387 | 50.12 | 15.56 |
| O | 1 | 1.233 | 42.820 | 61.345 | 91.650 | 401 | 51.35 | 16.04 |
| O | 1 | 1.273 | 43.069 | 59.969 | 90.344 | 355 | 48.22 | 14.55 |
| O | 1 | 1.234 | 42.259 | 60.972 | 91.407 | 394 | 50.50 | 15.76 |
| O | 1 | 1.272 | 40.578 | 59.551 | 90.139 | 350 | 47.27 | 14.32 |
| O | 1 | 1.238 | 42.600 | 61.144 | 91.463 | 394 | 50.89 | 15.82 |
| O | 1 | 1.237 | 42.200 | 60.974 | 91.376 | 392 | 50.51 | 15.72 |
| O | 1 | 1.237 | 43.028 | 61.241 | 91.520 | 396 | 51.12 | 15.89 |
| O | 1 | 1.249 | 44.831 | 61.369 | 91.425 | 390 | 51.41 | 15.78 |
| O | 1 | 1.237 | 42.481 | 61.155 | 91.501 | 396 | 50.92 | 15.87 |
| O | 1 | 1.296 | 43.747 | 60.218 | 90.348 | 352 | 48.79 | 14.55 |
| O | 1 | 1.285 | 45.298 | 60.995 | 90.835 | 366 | 50.56 | 15.11 |
| O | 1 | 1.255 | 41.574 | 60.009 | 90.566 | 365 | 48.31 | 14.80 |
| O | 1 | 1.271 | 41.547 | 59.456 | 90.057 | 347 | 47.05 | 14.22 |
| O | 1 | 1.243 | 42.044 | 60.794 | 91.204 | 386 | 50.10 | 15.53 |
| O | 1 | 1.277 | 45.331 | 60.888 | 90.811 | 366 | 50.31 | 15.08 |
| O | 1 | 0.965 | 40.750 | 55.499 | 88.556 | 408 | 38.05 | 12.51 |
| O | 1 | 0.967 | 40.565 | 56.339 | 89.078 | 419 | 39.96 | 13.11 |
| O | 1 | 0.965 | 38.852 | 55.799 | 88.795 | 413 | 38.73 | 12.79 |
| O | 1 | 0.987 | 39.727 | 58.793 | 92.234 | 568 | 45.55 | 16.70 |
| O | 1 | 0.971 | 41.509 | 55.993 | 88.779 | 405 | 39.17 | 12.77 |
| O | 1 | 1.940 | 46.669 | 57.150 | 87.563 | 262 | 41.81 | 11.39 |
| K | 1 | 2.758 | 10.550 | 39.900 | 78.125 | 35 | 1.08 | 0.27 |
| Zn | 1 | 1.914 | 17.160 | 42.475 | 79.496 | 205 | 2.15 | 0.57 |
| Zn | 1 | 1.981 | 15.904 | 41.775 | 79.110 | 163 | 1.75 | 0.45 |
| Zn | 1 | 2.008 | 17.002 | 42.030 | 79.239 | 177 | 1.90 | 0.49 |
| Zn | 1 | 1.911 | 16.810 | 42.565 | 79.551 | 211 | 2.21 | 0.58 |
| Zn | 1 | 1.966 | 16.316 | 41.798 | 79.120 | 164 | 1.76 | 0.46 |
| Zn | 1 | 1.921 | 16.163 | 42.391 | 79.457 | 201 | 2.11 | 0.55 |
| Cs | 1 | 3.066 | 5.027 | 39.023 | 77.680 | 26 | 0.07 | 0.02 |
| Cs | 1 | 3.100 | 5.374 | 39.052 | 77.694 | 29 | 0.08 | 0.02 |
| Au | 1 | 2.030 | 8.337 | 40.013 | 78.209 | 209 | 0.24 | 0.06 |
| Au | 1 | 2.012 | 8.275 | 40.107 | 78.262 | 226 | 0.26 | 0.07 |
| Au | 1 | 1.984 | 9.182 | 40.106 | 78.256 | 223 | 0.26 | 0.07 |

### Limits

As a test, six supercells were drawn from the harmonic phonons' own distribution of displacements, with zero-point motion. This is the rms force that the harmonic constants miss in them, as a share of the whole, at the first of 100, 300 and 600 K where it passes 40%. The test's supercell is smaller than the phonons', and has harmonic constants of its own. A large share need not shift an element's mean frequency much.

| T (K) | All atoms of S16 | H | N | O | K | Zn | Cs | Au |
| --- | --- | --- | --- | --- | --- | --- | --- | --- |
| 100 | 42% | 48% | 23% | 43% | 32% | 24% | 38% | 18% |

The motion is harmonic, so the peaks are symmetric. These values have no error bar of their own. In S16 42% of the rms force at 100 K isn't harmonic, so its values at that temperature and above are rough. No separate long-range electric term is added to the phonons, so the splitting of longitudinal from transverse optical modes is missing at Γ and rough near it. The Cs–H shell has no clear end, as the next distance after 3.692 Å is 3.978 Å. The Cs–O shell has no clear end, as the next distance after 3.953 Å is 4.136 Å. A shell ends at the widest gap in its distances that begins within 1.35 times the shortest. For loose contacts a small change of structure can move that end far, so their counts and means can't be compared between polymorphs. The K–H contacts stop at 3.643 Å, and the next is at 4.081 Å. The Zn–H contacts stop at 3.194 Å, and the next is at 3.648 Å. The H–Au contacts stop at 3.058 Å, and the next is at 3.405 Å. Hydrogen's ln β is rough, since it is first order in a mass that doubles.

## Optical properties of Cs2KZn6H12Au3N6O30 in polymorph S16

It is one ordered structure, in space group P1.

#### Set-up

The cell has 60 atoms, and these vectors in Å, which fix the axes x, y and z and all fractional coordinates: a₁ = (8.2849, 0.0067, 0.0019); a₂ = (4.0145, 8.1223, 0.0112); a₃ = (0.8821, 2.6450, 11.0553). The ground state is that of r²SCAN+rVV10 in VASP, at 600 eV on a 3×2×2 mesh, with 378 valence electrons.

```
       N       E                     dE             d eps       ncg     rms          rms(c)
DAV:   1    -0.584971408535E+03   -0.58497E+03   -0.84719E+00  6008   0.189E+01    0.405E+00
DAV:   2    -0.584918604911E+03    0.52804E-01   -0.92822E-01  6816   0.106E+01    0.500E+00
DAV:   3    -0.584926861859E+03   -0.82569E-02   -0.12303E-01  6888   0.217E+00    0.469E+00
DAV:   4    -0.584946514216E+03   -0.19652E-01   -0.72542E-02  6952   0.472E+00    0.322E+00
DAV:   5    -0.584923234041E+03    0.23280E-01   -0.56286E-02  6984   0.406E+00    0.185E+00
DAV:   6    -0.584917961138E+03    0.52729E-02   -0.31272E-02  7064   0.141E+00    0.151E+00
DAV:   7    -0.584915958935E+03    0.20022E-02   -0.61620E-03  7240   0.948E-01    0.126E+00
DAV:   8    -0.584913222905E+03    0.27360E-02   -0.31089E-03  7576   0.620E-01    0.876E-01
DAV:   9    -0.584911442140E+03    0.17808E-02   -0.46012E-03  7304   0.914E-01    0.469E-01
DAV:  10    -0.584911194483E+03    0.24766E-03   -0.11450E-03  7560   0.286E-01    0.343E-01
DAV:  11    -0.584911013050E+03    0.18143E-03   -0.42152E-04  6824   0.208E-01    0.202E-01
DAV:  12    -0.584910901209E+03    0.11184E-03   -0.30619E-04  6592   0.221E-01    0.961E-02
DAV:  13    -0.584910889632E+03    0.11578E-04   -0.13437E-04  5112   0.104E-01
   1 F= -.58491089E+03 E0= -.58491089E+03  d E =-.213891E-13
```

Its density was then held while many empty bands were found on other meshes. ε₂ is the sum of the squared dipoles of all the vertical transitions at each energy, integrated by tetrahedra, and ε₁ follows from it by the Kramers–Kronig relation. This treats electrons and holes as independent, so it has no excitons, no local fields and no transitions that need a phonon. These are the optical run's main settings.

```
ENCUT = 600
NBANDS = 402
ISMEAR = -5
SIGMA = 0.03
METAGGA = R2SCAN
LUSE_VDW = True
BPARAM = 11.95
CPARAM = 0.0093
ICHARG = 11
LOPTICS = True
OMEGAMAX = 120
NEDOS = 12001
CSHIFT = 1e-06
```

#### Convergence

On the 2×2×2 mesh VASP's real part begins with the static tensor:

```
  frequency dependent      REAL DIELECTRIC FUNCTION (independent particle, no local field effects) density-density
     E(ev)        X           Y           Z          XY          YZ          ZX
    0.000000    3.003457    3.054211    3.056319    0.000340    0.141963    0.165138
```

On the 3×3×2 mesh VASP's real part begins with the static tensor:

```
  frequency dependent      REAL DIELECTRIC FUNCTION (independent particle, no local field effects) density-density
     E(ev)        X           Y           Z          XY          YZ          ZX
    0.000000    3.000284    3.061029    3.061367    0.000471    0.143525    0.165036
```

| Mesh | Distinct points | Bands | Complete to (eV) | Least direct gap (eV) | ε₁(0) along x | Along y | Along z | Mean |
| --- | --- | --- | --- | --- | --- | --- | --- | --- |
| 2×2×2 | 8 | 416 | 24.87 | 2.772 | 3.003 | 3.054 | 3.056 | 3.038 |
| 3×3×2 | 10 | 416 | 24.9 | 2.779 | 3.000 | 3.061 | 3.061 | 3.041 |

A run is complete up to its top band's lowest level, measured from the valence top. VASP rounds the number of bands up to suit its processors, so two meshes can have unlike numbers. The finer mesh is the one used from here on. As a check, the static limit was also summed directly from the dipoles at the mesh's points, as ε = 1 + (8π e²/V) Σ w r²/ΔE, where r² is the squared dipole as a mean over x, y and z, with e² = 14.400 eV Å, V = 743.41 Å³ and w each point's weight with its spins. That gives 3.035, against 3.041 from VASP. Up to 22 eV, where both runs are complete, this sum is 2.921 on the coarser mesh and 2.919 on the finer. The table shows how this sum and the oscillator strengths build up with the transitions' energy.

| Up to (eV) | ε₁(0) so far | Electrons' worth of strength |
| --- | --- | --- |
| 3 | 1.002 | 0.01 |
| 4 | 1.039 | 0.28 |
| 5 | 1.195 | 2.01 |
| 6 | 1.581 | 8.53 |
| 7 | 1.752 | 12.35 |
| 8 | 1.868 | 15.85 |
| 9 | 1.967 | 19.70 |
| 10 | 2.065 | 24.48 |
| 12 | 2.248 | 36.43 |
| 14 | 2.418 | 52.01 |
| 16 | 2.622 | 76.59 |
| 18 | 2.770 | 99.45 |
| 20 | 2.856 | 116.12 |
| 22 | 2.919 | 131.07 |
| 24 | 2.969 | 145.36 |
| 26 | 2.998 | 155.09 |
| 28 | 3.014 | 161.00 |
| 30 | 3.021 | 164.56 |
| all | 3.035 | 175.44 |

A complete set of bands would give about the cell's 378 electrons, so 203 are missing, all in transitions above 24.9 eV. One electron's strength at the energy ΔE adds (4π e² ħ²/mV)/ΔE² = 1.85 eV²/ΔE² to the static permittivity. So the permittivity here is too low, by at most 203 × 1.85/24.9² = 0.61, and by less as far as those transitions lie higher.

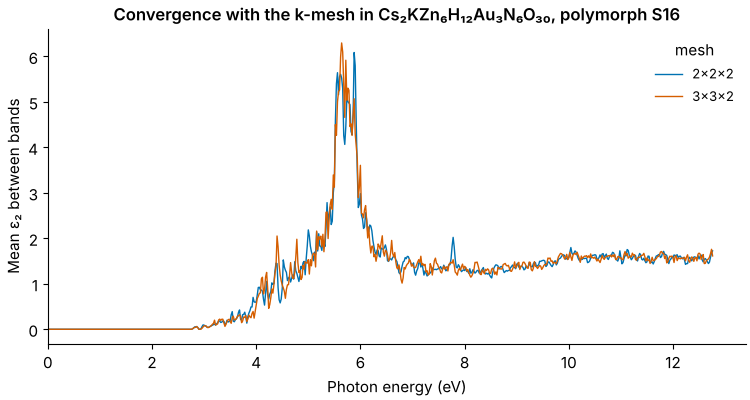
The mean ε₂ of transitions between bands on each k-mesh, as calculated, with no shift and no further smoothing.

#### The gap

The band edges were sought on the finer mesh and in a further run at the held density, at Γ and at the band edges' own points. These are VASP's levels in eV round the gap, where the edges and the least direct gap lie.

```
 k-point     1 :       0.0000    0.3333    0.5000
  band No.  band energies     occupation
    188       1.2252      2.00000
    189       1.5146      2.00000
    190       4.2937      0.00000
    191       4.5005      0.00000
 k-point     2 :       0.0000    0.3333    0.0000
  band No.  band energies     occupation
    188       1.2253      2.00000
    189       1.5134      2.00000
    190       4.2930      0.00000
    191       4.5001      0.00000
```

So r²SCAN+rVV10 has the valence top at (0, 0.333, 0.5) and the conduction bottom at (0, 0.333, 0), and its gap is 4.2930 − 1.5146 = 2.778 eV. The least direct gap is 2.779 eV, at (0, 0.333, 0.5).

A semilocal functional tends to make gaps too narrow, so the levels were calculated again in the hybrid HSE06. A gap needs fewer k-points than a spectrum does. It was run at 500 eV on a 2×2×2 mesh, with the band edges' own points added at no weight where the mesh lacks them. r²SCAN was run first with the same settings and no rVV10, to give the starting orbitals and a gap to compare with.

```
 k-point     7 :       0.0000    0.5000    0.5000
  band No.  band energies     occupation
    188       1.2045      2.00000
    189       1.5374      2.00000
    190       4.3063      0.00000
    191       4.5085      0.00000
 k-point     3 :       0.0000    0.5000    0.0000
  band No.  band energies     occupation
    188       1.2061      2.00000
    189       1.5359      2.00000
    190       4.3057      0.00000
    191       4.5069      0.00000
```

Its gap is 4.3057 − 1.5374 = 2.768 eV, and its least direct gap among these few points 2.769 eV. The hybrid then took these settings and cycles.

```
ENCUT = 500
NBANDS = 208
GGA = PE
LHFCALC = True
HFSCREEN = 0.20787
PRECFOCK = Fast
```

```
       N       E                     dE             d eps       ncg     rms          rms(c)
DAV:   1    -0.392952558857E+03   -0.39295E+03   -0.43574E+00  7488   0.490E+01    0.186E+01
DAV:   2    -0.393106223072E+03   -0.15366E+00   -0.13055E+00  7376   0.614E+00    0.158E+01
DAV:   3    -0.393106389149E+03   -0.16608E-03   -0.99944E-02  7984   0.326E+00    0.126E+01
DAV:   4    -0.393104882761E+03    0.15064E-02   -0.21545E-02  7040   0.165E+00    0.955E+00
DAV:   5    -0.393104261713E+03    0.62105E-03   -0.37350E-03  3624   0.644E-01    0.731E+00
DAV:   6    -0.393103899375E+03    0.36234E-03   -0.19833E-03  3048   0.325E-01    0.559E+00
DAV:   7    -0.393103712257E+03    0.18712E-03   -0.10557E-03  2728   0.255E-01
   1 F= -.39310371E+03 E0= -.39310371E+03  d E =-.127404E-49
```

These are its levels at every point that was run.

```
 k-point     1 :       0.0000    0.0000    0.0000
  band No.  band energies     occupation
    188       0.6799      2.00000
    189       0.9803      2.00000
    190       4.8914      0.00000
    191       4.9613      0.00000
 k-point     2 :       0.5000    0.0000    0.0000
  band No.  band energies     occupation
    188       0.5498      2.00000
    189       0.8309      2.00000
    190       4.8795      0.00000
    191       4.9879      0.00000
 k-point     3 :       0.0000    0.5000    0.0000
  band No.  band energies     occupation
    188       0.5655      2.00000
    189       0.9912      2.00000
    190       4.8464      0.00000
    191       5.0239      0.00000
 k-point     4 :       0.5000    0.5000    0.0000
  band No.  band energies     occupation
    188       0.5248      2.00000
    189       0.8079      2.00000
    190       4.8783      0.00000
    191       5.0300      0.00000
 k-point     5 :       0.0000    0.0000    0.5000
  band No.  band energies     occupation
    188       0.6805      2.00000
    189       0.9800      2.00000
    190       4.8985      0.00000
    191       4.9761      0.00000
 k-point     6 :       0.5000    0.0000    0.5000
  band No.  band energies     occupation
    188       0.5529      2.00000
    189       0.8334      2.00000
    190       4.8879      0.00000
    191       4.9882      0.00000
 k-point     7 :       0.0000    0.5000    0.5000
  band No.  band energies     occupation
    188       0.5653      2.00000
    189       0.9919      2.00000
    190       4.8484      0.00000
    191       5.0254      0.00000
 k-point     8 :       0.5000    0.5000    0.5000
  band No.  band energies     occupation
    188       0.5272      2.00000
    189       0.8084      2.00000
    190       4.8785      0.00000
    191       5.0414      0.00000
 k-point     9 :       0.0000    0.3333    0.5000
  band No.  band energies     occupation
    188       0.5962      2.00000
    189       0.9893      2.00000
    190       4.8543      0.00000
    191       5.0356      0.00000
 k-point    10 :       0.0000    0.3333    0.0000
  band No.  band energies     occupation
    188       0.5960      2.00000
    189       0.9889      2.00000
    190       4.8531      0.00000
    191       5.0357      0.00000
```

The valence top lies at (0, 0.5, 0.5) and the conduction bottom at (0, 0.5, 0), so the gap is 4.8464 − 0.9919 = 3.854 eV. Among these points the least direct gap is 3.855 eV, at (0, 0.5, 0). At the same settings the hybrid thus changes the gap by +1.086 eV. Those settings, with no rVV10, a lower cutoff and fewer points, take the gap from r²SCAN+rVV10's 2.778 to 2.768 eV, which no error bar here covers. Against the gap of the spectrum's own bands, HSE06's lies 3.8545 − 2.7784 = 1.0761 eV higher. Moving all their empty levels up by that puts their least direct gap at 2.779 + 1.076 = 3.86 eV.

For an error bar both were run again on a 2×2×1 mesh. First r²SCAN, then HSE06:

```
 k-point     5 :       0.0000    0.3333    0.5000
  band No.  band energies     occupation
    188       1.2452      2.00000
    189       1.5357      2.00000
    190       4.3124      0.00000
    191       4.5166      0.00000
 k-point     3 :       0.0000    0.5000    0.0000
  band No.  band energies     occupation
    188       1.2054      2.00000
    189       1.5352      2.00000
    190       4.3060      0.00000
    191       4.5068      0.00000
```

```
 k-point     3 :       0.0000    0.5000    0.0000
  band No.  band energies     occupation
    188       0.5645      2.00000
    189       0.9903      2.00000
    190       4.8470      0.00000
    191       5.0244      0.00000
```

Here the gaps are 4.3060 − 1.5357 = 2.770 eV and 4.8470 − 0.9903 = 3.857 eV, so the hybrid's change is +1.086 eV. HSE06's gaps on the two meshes differ by |3.8545 − 3.8567| = 0.0022 eV.

Heavy atoms' orbitals make up part of the band edges, so r²SCAN was also run with spinors and spin–orbit coupling, self-consistently on a 2×2×1 mesh with the band edges' own points added. Without the coupling it gave edges that are already printed above. These are the edges with it, where each level holds one electron.

```
 k-point     5 :       0.0000    0.3333    0.5000
  band No.  band energies     occupation
    375       1.2657      1.00000
    376       1.3078      1.00000
    377       1.6766      1.00000
    378       1.7166      1.00000
    379       4.3136      0.00000
    380       4.3148      0.00000
    381       4.5186      0.00000
    382       4.5210      0.00000
 k-point     3 :       0.0000    0.5000    0.0000
  band No.  band energies     occupation
    375       1.2686      1.00000
    376       1.2686      1.00000
    377       1.6925      1.00000
    378       1.6925      1.00000
    379       4.3077      0.00000
    380       4.3077      0.00000
    381       4.5098      0.00000
    382       4.5098      0.00000
```

The gap goes from 4.3060 − 1.5357 = 2.770 eV to 4.3077 − 1.7166 = 2.591 eV, a change of -0.179 eV. Added to HSE06's gap, that gives 3.68 eV. The spectrum below leaves the coupling out.

#### Which transitions are allowed

A transition's oscillator strength along an axis is f = ΔE |r|² / (ħ²/2m), with r the dipole between its two states, read from VASP's file WAVEDER. It is added up over degenerate levels, for one spin. ħ²/2m is 3.810 eV Å². Here and below, physical constants are CODATA's. V1 is the highest filled band and C1 the lowest empty one. Here a transition counts as allowed if f reaches 0.05 along some axis, as forbidden if it stays under 0.001, and as weak in between. These are the lowest at the points of the further run, among those from at most the 11 highest filled bands to at most the 7 lowest empty ones, with r²SCAN+rVV10's own energies.

At (0, 0.333, 0.5):

| ΔE (eV) | From | To | r² along x, y, z (Å²) | f along x | f along y | f along z | Kind |
| --- | --- | --- | --- | --- | --- | --- | --- |
| 2.779 | V1 (Au d 57%, O p 28% and Au s 10%) | C1 (O p 48% and N p 42%) | 0.0009, 0.0005, 0.0123 | 0.0006 | 0.0004 | 0.0090 | weak |
| 2.986 | V1 (Au d 57%, O p 28% and Au s 10%) | C2 (O p 49% and N p 42%) | 0.0159, 0.0004, 0.0012 | 0.0125 | 0.0003 | 0.0010 | weak |
| 3.069 | V2 (Au d 56% and O p 30%) | C1 (O p 48% and N p 42%) | 0.0032, 0.0047, 0.0009 | 0.0026 | 0.0038 | 0.0007 | weak |
| 3.133 | V1 (Au d 57%, O p 28% and Au s 10%) | C3 (O p 46% and N p 37%) | 0.0025, 0.0067, 0.0020 | 0.0021 | 0.0055 | 0.0016 | weak |
| 3.201 | V1 (Au d 57%, O p 28% and Au s 10%) | C4 (O p 46% and N p 35%) | 0.0210, 0.0033, 0.0061 | 0.0177 | 0.0028 | 0.0051 | weak |
| 3.272 | V1 (Au d 57%, O p 28% and Au s 10%) | C5 (O p 50% and N p 40%) | 0.0039, 0.0035, 0.0013 | 0.0033 | 0.0030 | 0.0011 | weak |
| 3.275 | V2 (Au d 56% and O p 30%) | C2 (O p 49% and N p 42%) | 0.0188, 0.0037, 0.0116 | 0.0162 | 0.0032 | 0.0100 | weak |
| 3.349 | V3 (O p 46%, Au d 36% and Zn d 13%) | C1 (O p 48% and N p 42%) | 0.0001, 0.0107, 0.0018 | 0.0001 | 0.0094 | 0.0015 | weak |
| 3.423 | V2 (Au d 56% and O p 30%) | C3 (O p 46% and N p 37%) | 0.0019, 0.0062, 0.0021 | 0.0017 | 0.0056 | 0.0019 | weak |
| 3.426 | V1 (Au d 57%, O p 28% and Au s 10%) | C6 (O p 45% and N p 35%) | 0.0093, 0.0034, 0.0015 | 0.0084 | 0.0031 | 0.0014 | weak |
| 3.453 | V4 (O p 46% and Au d 38%) | C1 (O p 48% and N p 42%) | 0.0039, 0.0083, 0.0018 | 0.0035 | 0.0075 | 0.0016 | weak |
| 3.490 | V2 (Au d 56% and O p 30%) | C4 (O p 46% and N p 35%) | 0.0229, 0.0079, 0.0061 | 0.0210 | 0.0072 | 0.0056 | weak |

At (0, 0.333, 0):

| ΔE (eV) | From | To | r² along x, y, z (Å²) | f along x | f along y | f along z | Kind |
| --- | --- | --- | --- | --- | --- | --- | --- |
| 2.780 | V1 (Au d 57%, O p 27% and Au s 10%) | C1 (O p 48% and N p 42%) | 0.0026, 0.0000, 0.0082 | 0.0019 | 0.0000 | 0.0060 | weak |
| 2.987 | V1 (Au d 57%, O p 27% and Au s 10%) | C2 (O p 49% and N p 43%) | 0.0165, 0.0005, 0.0019 | 0.0129 | 0.0004 | 0.0015 | weak |
| 3.068 | V2 (Au d 56% and O p 30%) | C1 (O p 48% and N p 42%) | 0.0050, 0.0084, 0.0019 | 0.0040 | 0.0067 | 0.0015 | weak |
| 3.092 | V1 (Au d 57%, O p 27% and Au s 10%) | C3 (O p 42% and N p 34%) | 0.0034, 0.0153, 0.0002 | 0.0027 | 0.0124 | 0.0002 | weak |
| 3.228 | V1 (Au d 57%, O p 27% and Au s 10%) | C4 (O p 46% and N p 36%) | 0.0210, 0.0002, 0.0040 | 0.0178 | 0.0002 | 0.0034 | weak |
| 3.261 | V1 (Au d 57%, O p 27% and Au s 10%) | C5 (O p 50% and N p 41%) | 0.0005, 0.0012, 0.0022 | 0.0005 | 0.0011 | 0.0019 | weak |
| 3.275 | V2 (Au d 56% and O p 30%) | C2 (O p 49% and N p 43%) | 0.0185, 0.0044, 0.0172 | 0.0159 | 0.0038 | 0.0148 | weak |
| 3.350 | V3 (O p 46%, Au d 36% and Zn d 13%) | C1 (O p 48% and N p 42%) | 0.0001, 0.0082, 0.0034 | 0.0001 | 0.0072 | 0.0030 | weak |
| 3.380 | V2 (Au d 56% and O p 30%) | C3 (O p 42% and N p 34%) | 0.0021, 0.0098, 0.0056 | 0.0019 | 0.0087 | 0.0049 | weak |
| 3.451 | V1 (Au d 57%, O p 27% and Au s 10%) | C6 (O p 46% and N p 32%) | 0.0202, 0.0006, 0.0053 | 0.0183 | 0.0005 | 0.0048 | weak |
| 3.451 | V4 (O p 46% and Au d 38%) | C1 (O p 48% and N p 42%) | 0.0026, 0.0101, 0.0026 | 0.0024 | 0.0091 | 0.0024 | weak |
| 3.516 | V2 (Au d 56% and O p 30%) | C4 (O p 46% and N p 36%) | 0.0126, 0.0035, 0.0007 | 0.0116 | 0.0033 | 0.0006 | weak |

At Γ:

| ΔE (eV) | From | To | r² along x, y, z (Å²) | f along x | f along y | f along z | Kind |
| --- | --- | --- | --- | --- | --- | --- | --- |
| 2.817 | V1 (Au d 55% and O p 29%) | C1 (O p 50% and N p 44%) | 0.0005, 0.0005, 0.0075 | 0.0004 | 0.0004 | 0.0055 | weak |
| 2.932 | V1 (Au d 55% and O p 29%) | C2 (Au d 31%, O p 21%, O s 17% and Zn s 13%) | 0.0028, 0.0207, 0.0025 | 0.0022 | 0.0159 | 0.0019 | weak |
| 2.994 | V2 (Au d 54% and O p 31%) | C1 (O p 50% and N p 44%) | 0.0013, 0.0067, 0.0037 | 0.0010 | 0.0053 | 0.0029 | weak |
| 3.031 | V1 (Au d 55% and O p 29%) | C3 (O p 50% and N p 43%) | 0.0011, 0.0006, 0.0015 | 0.0009 | 0.0005 | 0.0012 | weak |
| 3.109 | V2 (Au d 54% and O p 31%) | C2 (Au d 31%, O p 21%, O s 17% and Zn s 13%) | 0.0001, 0.0000, 0.0028 | 0.0001 | 0.0000 | 0.0023 | weak |
| 3.190 | V1 (Au d 55% and O p 29%) | C4 (O p 50% and N p 43%) | 0.0186, 0.0009, 0.0088 | 0.0156 | 0.0008 | 0.0073 | weak |
| 3.207 | V2 (Au d 54% and O p 31%) | C3 (O p 50% and N p 43%) | 0.0042, 0.0153, 0.0002 | 0.0035 | 0.0128 | 0.0002 | weak |
| 3.246 | V1 (Au d 55% and O p 29%) | C5 (O p 53% and N p 42%) | 0.0024, 0.0007, 0.0001 | 0.0020 | 0.0006 | 0.0001 | weak |
| 3.367 | V2 (Au d 54% and O p 31%) | C4 (O p 50% and N p 43%) | 0.0261, 0.0055, 0.0001 | 0.0230 | 0.0049 | 0.0001 | weak |
| 3.396 | V1 (Au d 55% and O p 29%) | C6 (O p 50% and N p 41%) | 0.0202, 0.0000, 0.0017 | 0.0180 | 0.0000 | 0.0015 | weak |
| 3.421 | V3 (O p 46% and Au d 39%) | C1 (O p 50% and N p 44%) | 0.0018, 0.0024, 0.0000 | 0.0016 | 0.0021 | 0.0000 | weak |
| 3.422 | V2 (Au d 54% and O p 31%) | C5 (O p 53% and N p 42%) | 0.0001, 0.0004, 0.0105 | 0.0001 | 0.0003 | 0.0095 | weak |

The lowest transition, at (0, 0.333, 0.5), goes from Au d 57%, O p 28% and Au s 10% to O p 48% and N p 42%. It is weak, with f = 0.009 along z. None of the transitions listed is allowed.

#### The spectrum

These are rows of VASP's imaginary part, every 0.1 eV and then every 0.5, on the 3×3×2 mesh, from just under the gap, before any shift.

```
  frequency dependent IMAGINARY DIELECTRIC FUNCTION (independent particle, no local field effects) density-density
     E(ev)      X         Y         Z        XY        YZ        ZX
    2.500000    0.000000    0.000000    0.000000    0.000000    0.000000    0.000000
    2.600000    0.000000    0.000000    0.000000    0.000000    0.000000    0.000000
    2.700000    0.000000    0.000000    0.000000    0.000000    0.000000    0.000000
    2.800000    0.008706    0.006214    0.073361    0.000473   -0.002711    0.019287
    2.900000    0.000000    0.000000    0.000000    0.000000    0.000000    0.000000
    3.000000    0.141503    0.064852    0.024660    0.008010   -0.015756   -0.040520
    3.100000    0.033010    0.073416    0.037561    0.015357    0.032477    0.003722
    3.200000    0.090088    0.270600    0.384837   -0.009436    0.275571   -0.020448
    3.300000    0.213090    0.256357    0.187201   -0.054159    0.005362   -0.095907
    3.400000    0.058303    0.094750    0.019698    0.011582    0.028074    0.007032
    3.500000    0.259240    0.159229    0.091592    0.122176    0.052223    0.033839
    3.600000    0.246711    0.184128    0.219989    0.029981    0.017982    0.100307
    3.700000    0.114855    0.353483    0.353134    0.029566    0.157292    0.062340
    3.800000    0.242647    0.332829    0.432684    0.043796    0.112053    0.126889
    3.900000    0.262051    0.239287    0.263270   -0.014485   -0.031898    0.068228
    4.000000    0.723587    0.587184    0.251029   -0.225810   -0.074820    0.132478
    4.100000    1.524474    1.509604    0.497257   -0.872833   -0.356159    0.210673
    4.200000    1.601716    1.429923    0.516289   -0.756407   -0.143893    0.088972
    4.300000    1.116383    1.190028    0.446153    0.504364    0.022557    0.146940
    4.400000    2.379885    1.790008    1.768839    1.093451    0.476536    0.864925
    4.500000    1.151762    1.291202    0.499911   -0.166300   -0.071710    0.218675
    4.600000    0.867276    1.241656    0.837053   -0.140585    0.059087    0.180785
    4.700000    1.351345    1.229232    0.738773    0.147899    0.076599    0.298034
    4.800000    2.008525    1.333905    0.950546   -0.077244    0.131709    0.412165
    4.900000    1.890667    1.445243    1.316254   -0.291094    0.021166    0.475718
    5.000000    2.185659    1.415919    1.426812    0.077536    0.144177   -0.169425
    5.100000    1.529782    1.538708    1.537662    0.475321    0.188589    0.125225
    5.200000    1.430112    2.841061    1.695143    0.144525    0.230967    0.263790
    5.300000    1.384659    1.567275    1.739669    0.034855    0.377670    0.236547
    5.400000    1.540619    2.912473    2.319430    0.188197    0.688909    0.367362
    5.500000    1.994077    2.968349    3.201981    0.191665    1.233162    0.262492
    5.600000    4.046389    3.877459    5.980834   -0.051407    1.199197    1.438650
    5.700000    3.422318    4.944319    4.422973   -0.561234    0.787848    1.299550
    5.800000    3.867262    4.212905    4.312358   -0.592828    0.571894    1.308780
    5.900000    4.096516    3.425524    4.323221   -0.005498    0.281339    1.537822
    6.000000    4.684350    3.008755    3.839410    0.735732    0.306793    0.800772
    6.100000    2.429077    2.581422    3.446706   -0.514029   -0.390403    0.501708
    6.200000    1.349470    1.777899    1.788425   -0.247099   -0.039906    0.226216
    6.300000    1.242973    1.470475    1.643130    0.039026    0.218893    0.020731
    6.400000    1.581358    1.974353    1.892015    0.027465    0.342487   -0.157305
    6.500000    1.580615    1.820428    1.676209    0.033144    0.171906   -0.100807
    6.600000    1.673105    2.489763    1.837024    0.125397    0.211611   -0.407767
    6.700000    1.262903    1.427480    1.363241   -0.061587    0.168972   -0.182632
    6.800000    1.047835    1.049015    0.906290   -0.107372    0.162210   -0.141191
    6.900000    1.422927    1.499989    1.338207    0.056581    0.209939   -0.184388
    7.000000    1.354339    1.441281    1.583891   -0.157273    0.288162   -0.249488
    7.100000    1.513860    1.483286    1.390189   -0.066197    0.278321   -0.007713
    7.200000    1.681273    1.398710    1.437518   -0.203150   -0.028374    0.082291
    7.300000    1.158051    1.307885    1.058672   -0.083833    0.118645    0.016902
    7.400000    1.264705    1.593830    1.246172   -0.032567    0.118413    0.030416
    7.500000    1.359219    1.475710    1.208325    0.080553   -0.042359   -0.083175
    7.600000    1.277113    1.344480    1.520623    0.060620    0.031855    0.002187
    7.700000    1.609664    1.380269    1.417523   -0.168564    0.007027   -0.000963
    7.800000    1.381128    1.538234    1.405137   -0.084832    0.197197    0.005912
    7.900000    1.202234    1.462751    1.454111   -0.144944    0.026552   -0.102426
    8.000000    1.476389    1.452856    1.312739   -0.232272    0.139502    0.010701
    8.100000    1.123834    1.100946    1.226634   -0.028663   -0.025874   -0.022263
    8.200000    1.464458    1.444028    1.510392   -0.115893    0.016125    0.026809
    8.300000    1.150320    1.165846    1.303375   -0.111999    0.019923    0.040871
    8.400000    1.294895    1.267648    1.385000   -0.115968    0.069673    0.027357
    8.500000    1.219772    1.195372    1.173767   -0.116055    0.117393    0.032257
    8.600000    1.227911    1.390325    1.320843   -0.082510    0.164970    0.098969
    8.700000    1.389191    1.200528    1.320695   -0.046238    0.090089    0.137662
    8.800000    1.490592    1.302224    1.416306   -0.062889    0.044067    0.118526
    8.900000    1.246431    1.148496    1.377042   -0.005003    0.109791    0.080894
    9.000000    1.412279    1.432796    1.439088   -0.098086    0.111516    0.127058
    9.100000    1.398556    1.347785    1.435310   -0.079772    0.030807    0.054675
    9.200000    1.339719    1.387844    1.316264   -0.017881    0.149905    0.026751
    9.300000    1.359955    1.176132    1.361666   -0.133956    0.060783    0.036009
    9.400000    1.288374    1.237334    1.396997   -0.018243   -0.026821    0.047669
    9.500000    1.342124    1.320155    1.439352    0.110556    0.112375    0.113727
    9.600000    1.579984    1.598940    1.672902   -0.021538   -0.081331    0.050373
    9.700000    1.507332    1.419462    1.363703    0.028975    0.072707   -0.049678
    9.800000    1.455173    1.613424    1.605463    0.036914    0.019733    0.011707
    9.900000    1.716675    1.547722    1.656172   -0.001901    0.077795   -0.057127
   10.000000    1.455251    1.741811    1.549210    0.008531    0.040201    0.011736
   10.100000    1.577656    1.763970    1.686015    0.041501    0.046621   -0.068250
   10.200000    1.510767    1.630428    1.626602   -0.016772    0.007124    0.075638
   10.300000    1.634989    1.550829    1.732906    0.044958    0.088426    0.012756
   10.400000    1.705040    1.571593    1.460687    0.013569    0.026706    0.031909
   10.500000    1.582394    1.598386    1.701884   -0.086693    0.064102    0.005998
   10.600000    1.467697    1.379969    1.536551   -0.044297    0.162143    0.058440
   10.700000    1.382774    1.579397    1.771732   -0.069091    0.177396   -0.033838
   10.800000    1.557496    1.581608    1.790091   -0.064274    0.157854   -0.050538
   10.900000    1.439861    1.539040    1.524294   -0.042230    0.174436    0.115859
   11.000000    1.498030    1.742836    1.490097   -0.026114    0.135612    0.055369
   11.100000    1.495540    1.625619    1.695107   -0.070771    0.052919    0.117653
   11.200000    1.581191    1.557777    1.584886    0.000476    0.042384    0.116169
   11.300000    1.570322    1.482860    1.516561    0.064723   -0.077330   -0.007861
   11.400000    1.584792    1.698391    1.606379   -0.052706   -0.053117    0.070641
   11.500000    1.636387    1.561380    1.621132   -0.033007    0.027744    0.013017
   11.600000    1.532680    1.486838    1.581450   -0.003375    0.111012    0.134115
   11.700000    1.506883    1.569604    1.796506    0.026698    0.035388    0.065161
   11.800000    1.561324    1.602452    1.790729   -0.052409   -0.053234    0.033473
   11.900000    1.437147    1.423058    1.573809   -0.036925   -0.008206    0.093883
   12.000000    1.616759    1.484809    1.667161    0.018248   -0.005210    0.011896
   12.100000    1.471581    1.586609    1.681891    0.004039    0.110279    0.030012
   12.200000    1.507203    1.574109    1.570681    0.000892    0.067643   -0.054897
   12.300000    1.401379    1.541879    1.578161    0.031020    0.054666   -0.043901
   12.400000    1.373505    1.395938    1.716908    0.013620    0.076104   -0.029694
   12.500000    1.520358    1.588662    1.854236   -0.008326    0.071111   -0.017422
   12.600000    1.334401    1.406205    1.488166    0.052923    0.040777    0.049571
   12.700000    1.484757    1.527731    1.732039    0.047479    0.054889   -0.035955
   13.000000    1.364554    1.708027    1.752586    0.098745    0.100594    0.008975
   13.500000    1.996293    1.977990    2.337216    0.102678    0.056186   -0.288508
   14.000000    1.966955    2.043946    2.227858    0.208382    0.040585   -0.197992
   14.500000    2.447083    2.166830    2.511056   -0.077469   -0.242948   -0.019139
   15.000000    2.322442    2.291010    2.608244   -0.035353    0.306621    0.040999
   15.500000    2.036126    2.199136    2.134683    0.066856    0.077596    0.163849
   16.000000    2.445906    2.273961    2.243669    0.010086    0.078608   -0.018886
   16.500000    1.856139    1.983850    1.876729    0.043109    0.153925    0.144951
   17.000000    2.161784    2.063587    2.088441    0.006002    0.118405    0.164884
   17.500000    1.831399    1.891899    1.856785   -0.050365    0.069268    0.208912
   18.000000    1.719427    1.555759    1.661500    0.042527    0.104177    0.145409
   18.500000    1.460110    1.338637    1.568976   -0.001622    0.110619    0.055630
   19.000000    1.198982    1.173141    1.251713   -0.047227   -0.032357    0.090893
   19.500000    1.091377    1.021173    1.161392   -0.001931   -0.064959   -0.000570
   20.000000    0.975001    0.974918    1.113406    0.002082    0.058423   -0.014914
   20.500000    1.050551    1.029017    1.089694    0.011940   -0.004950   -0.024278
   21.000000    1.070300    0.998130    1.100869   -0.002407   -0.003750   -0.002211
   21.500000    1.107733    1.157269    1.249114   -0.037570   -0.044881    0.041962
   22.000000    0.970714    1.055253    0.987405   -0.034035    0.022194   -0.019672
   22.500000    0.980786    1.049886    1.006684   -0.057846    0.037719   -0.010233
   23.000000    0.960016    0.944452    0.963381   -0.026884    0.006307   -0.005562
   23.500000    0.776299    0.793105    0.782837   -0.011594    0.042683    0.000566
```

Every transition under 30 eV was moved up by the 1.076 eV that brings the gap to HSE06's, with its dipole kept, and ε₁ was found again. That takes the mean static permittivity from 3.04 to 2.81, with principal values from 2.63 to 3.01.

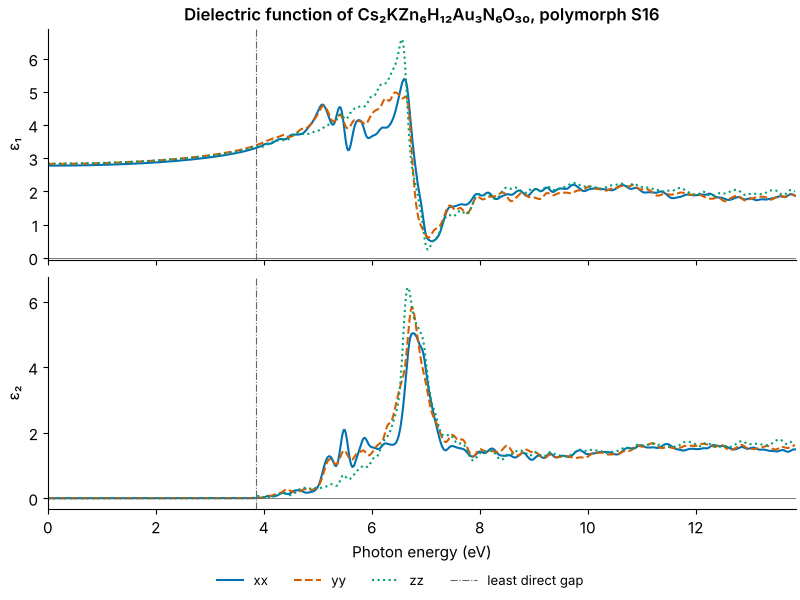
The real (top) and imaginary (bottom) diagonal parts of the dielectric tensor from independent transitions in r²SCAN+rVV10, moved up by 1.08 eV to HSE06's gap, smoothed by 0.05 eV.

The table gives the tensor that results, in the axes above, each value as a mean over 0.02 eV. The complex index is n + ik = √ε, the absorption coefficient is α = 4πk/λ, and the reflectance face on is |(√ε − 1)/(√ε + 1)|². In the table n, k and α are those of the mean of the tensor's diagonal, and R is the mean over its three principal polarisations.

| Energy (eV) | ε₁ xx | ε₁ yy | ε₁ zz | ε₁ xy | ε₁ xz | ε₁ yz | ε₂ xx | ε₂ yy | ε₂ zz | ε₂ xy | ε₂ xz | ε₂ yz | n | k | α (1/µm) | R (%) |
| --- | --- | --- | --- | --- | --- | --- | --- | --- | --- | --- | --- | --- | --- | --- | --- | --- |
| 0.0 | 2.78 | 2.83 | 2.84 | 0.00 | 0.14 | 0.12 | 0.00 | 0.00 | 0.00 | 0.00 | 0.00 | 0.00 | 1.678 | 0.000 | 0.00 | 6.4 |
| 0.5 | 2.78 | 2.83 | 2.84 | 0.00 | 0.14 | 0.12 | 0.00 | 0.00 | 0.00 | 0.00 | 0.00 | 0.00 | 1.679 | 0.000 | 0.00 | 6.4 |
| 1.0 | 2.80 | 2.85 | 2.86 | 0.00 | 0.14 | 0.13 | 0.00 | 0.00 | 0.00 | 0.00 | 0.00 | 0.00 | 1.684 | 0.000 | 0.00 | 6.5 |
| 1.5 | 2.83 | 2.88 | 2.89 | 0.00 | 0.15 | 0.13 | 0.00 | 0.00 | 0.00 | 0.00 | 0.00 | 0.00 | 1.693 | 0.000 | 0.00 | 6.6 |
| 2.0 | 2.87 | 2.93 | 2.93 | 0.00 | 0.15 | 0.13 | 0.00 | 0.00 | 0.00 | 0.00 | 0.00 | 0.00 | 1.706 | 0.000 | 0.00 | 6.8 |
| 2.5 | 2.94 | 3.00 | 2.99 | 0.00 | 0.16 | 0.14 | 0.00 | 0.00 | 0.00 | 0.00 | 0.00 | 0.00 | 1.725 | 0.000 | 0.00 | 7.1 |
| 2.9 | 3.01 | 3.07 | 3.06 | 0.00 | 0.17 | 0.15 | 0.00 | 0.00 | 0.00 | 0.00 | 0.00 | 0.00 | 1.745 | 0.000 | 0.00 | 7.4 |
| 3.0 | 3.03 | 3.09 | 3.08 | 0.00 | 0.18 | 0.15 | 0.00 | 0.00 | 0.00 | 0.00 | 0.00 | 0.00 | 1.751 | 0.000 | 0.00 | 7.4 |
| 3.1 | 3.05 | 3.11 | 3.10 | 0.00 | 0.18 | 0.15 | 0.00 | 0.00 | 0.00 | 0.00 | 0.00 | 0.00 | 1.757 | 0.000 | 0.00 | 7.5 |
| 3.2 | 3.07 | 3.14 | 3.12 | 0.00 | 0.18 | 0.15 | 0.00 | 0.00 | 0.00 | 0.00 | 0.00 | 0.00 | 1.764 | 0.000 | 0.00 | 7.6 |
| 3.3 | 3.10 | 3.17 | 3.15 | 0.00 | 0.19 | 0.16 | 0.00 | 0.00 | 0.00 | 0.00 | 0.00 | 0.00 | 1.771 | 0.000 | 0.00 | 7.7 |
| 3.4 | 3.13 | 3.20 | 3.17 | 0.00 | 0.19 | 0.16 | 0.00 | 0.00 | 0.00 | 0.00 | 0.00 | 0.00 | 1.779 | 0.000 | 0.00 | 7.9 |
| 3.5 | 3.16 | 3.23 | 3.20 | 0.00 | 0.19 | 0.16 | 0.00 | 0.00 | 0.00 | 0.00 | 0.00 | 0.00 | 1.788 | 0.000 | 0.00 | 8.0 |
| 3.6 | 3.19 | 3.27 | 3.24 | 0.00 | 0.20 | 0.17 | 0.00 | 0.00 | 0.00 | 0.00 | 0.00 | 0.00 | 1.798 | 0.000 | 0.00 | 8.1 |
| 3.7 | 3.23 | 3.31 | 3.28 | 0.00 | 0.21 | 0.17 | 0.00 | 0.00 | 0.00 | 0.00 | 0.00 | 0.00 | 1.809 | 0.000 | 0.00 | 8.3 |
| 3.8 | 3.28 | 3.36 | 3.33 | 0.00 | 0.21 | 0.17 | 0.00 | 0.00 | 0.00 | 0.00 | 0.00 | 0.00 | 1.823 | 0.000 | 0.00 | 8.5 |
| 3.9 | 3.33 | 3.42 | 3.38 | 0.00 | 0.21 | 0.17 | 0.01 | 0.01 | 0.10 | 0.00 | 0.02 | -0.01 | 1.838 | 0.011 | 0.45 | 8.7 |
| 4.0 | 3.41 | 3.49 | 3.36 | 0.00 | 0.20 | 0.20 | 0.00 | 0.00 | 0.00 | 0.00 | 0.00 | 0.00 | 1.848 | 0.000 | 0.01 | 8.9 |
| 4.1 | 3.40 | 3.55 | 3.44 | -0.02 | 0.24 | 0.24 | 0.12 | 0.07 | 0.03 | -0.01 | -0.03 | 0.00 | 1.862 | 0.020 | 0.82 | 9.1 |
| 4.2 | 3.51 | 3.64 | 3.54 | -0.02 | 0.22 | 0.24 | 0.04 | 0.10 | 0.06 | 0.01 | 0.00 | 0.05 | 1.887 | 0.018 | 0.76 | 9.4 |
| 4.3 | 3.60 | 3.60 | 3.46 | -0.02 | 0.24 | 0.10 | 0.15 | 0.06 | 0.07 | -0.04 | -0.06 | 0.02 | 1.885 | 0.025 | 1.10 | 9.4 |
| 4.4 | 3.53 | 3.74 | 3.53 | 0.01 | 0.34 | 0.20 | 0.16 | 0.24 | 0.20 | -0.07 | -0.10 | -0.01 | 1.898 | 0.053 | 2.35 | 9.6 |
| 4.5 | 3.77 | 3.69 | 3.66 | 0.10 | 0.36 | 0.20 | 0.13 | 0.17 | 0.06 | 0.03 | 0.02 | 0.03 | 1.925 | 0.032 | 1.44 | 10.0 |
| 4.6 | 3.69 | 3.74 | 3.88 | -0.03 | 0.39 | 0.19 | 0.20 | 0.11 | 0.16 | 0.07 | 0.04 | 0.04 | 1.942 | 0.040 | 1.86 | 10.2 |
| 4.7 | 3.73 | 3.92 | 3.80 | -0.02 | 0.36 | 0.20 | 0.23 | 0.22 | 0.27 | 0.04 | 0.12 | 0.01 | 1.955 | 0.062 | 2.94 | 10.5 |
| 4.8 | 3.90 | 3.86 | 3.66 | -0.09 | 0.34 | 0.11 | 0.10 | 0.17 | 0.19 | 0.00 | 0.04 | 0.04 | 1.951 | 0.039 | 1.90 | 10.4 |
| 4.9 | 4.05 | 4.04 | 3.78 | -0.11 | 0.35 | 0.10 | 0.13 | 0.20 | 0.21 | 0.04 | 0.06 | 0.07 | 1.989 | 0.045 | 2.25 | 10.9 |
| 5.0 | 4.36 | 4.34 | 3.86 | -0.12 | 0.40 | 0.16 | 0.33 | 0.37 | 0.37 | 0.03 | 0.09 | 0.02 | 2.048 | 0.087 | 4.41 | 11.8 |
| 5.1 | 4.71 | 4.63 | 3.94 | -0.30 | 0.40 | 0.11 | 0.92 | 0.76 | 0.37 | -0.33 | 0.13 | -0.13 | 2.110 | 0.162 | 8.39 | 13.0 |
| 5.2 | 4.09 | 4.13 | 3.99 | 0.20 | 0.28 | 0.32 | 1.47 | 1.38 | 0.36 | -0.93 | 0.24 | -0.28 | 2.035 | 0.264 | 13.89 | 12.9 |
| 5.3 | 3.48 | 3.77 | 3.88 | 1.03 | 0.35 | 0.54 | 1.03 | 0.86 | 0.56 | -0.38 | -0.05 | -0.05 | 1.937 | 0.210 | 11.30 | 10.9 |
| 5.4 | 4.68 | 4.34 | 4.36 | 0.74 | 0.67 | 0.44 | 1.16 | 1.02 | 0.31 | 0.61 | 0.26 | 0.09 | 2.121 | 0.196 | 10.72 | 13.1 |
| 5.5 | 3.40 | 3.82 | 3.87 | -0.62 | 0.10 | 0.12 | 2.85 | 1.70 | 0.66 | 1.16 | 0.73 | 0.26 | 1.972 | 0.440 | 24.50 | 14.0 |
| 5.6 | 3.16 | 3.85 | 4.42 | -0.28 | 0.16 | 0.35 | 0.94 | 1.16 | 0.58 | -0.33 | 0.19 | -0.17 | 1.965 | 0.228 | 12.95 | 11.2 |
| 5.7 | 4.32 | 4.29 | 4.50 | 0.14 | 0.40 | 0.54 | 1.11 | 1.36 | 0.59 | -0.09 | 0.15 | 0.10 | 2.105 | 0.243 | 14.02 | 13.2 |
| 5.8 | 4.29 | 4.22 | 4.58 | -0.03 | 0.33 | 0.42 | 1.45 | 1.21 | 0.77 | 0.12 | 0.29 | 0.15 | 2.107 | 0.272 | 16.00 | 13.3 |
| 5.9 | 3.46 | 3.92 | 4.45 | -0.22 | 0.08 | 0.31 | 1.74 | 1.19 | 0.84 | -0.34 | 0.36 | 0.00 | 2.010 | 0.313 | 18.72 | 12.4 |
| 6.0 | 3.67 | 4.38 | 4.96 | 0.18 | 0.03 | 0.50 | 1.46 | 1.32 | 1.28 | -0.27 | -0.01 | 0.06 | 2.107 | 0.321 | 19.54 | 13.6 |
| 6.1 | 3.62 | 4.58 | 4.97 | 0.44 | 0.37 | 0.74 | 1.17 | 1.71 | 0.95 | 0.42 | 0.18 | 0.41 | 2.117 | 0.302 | 18.64 | 13.5 |
| 6.2 | 3.94 | 4.58 | 5.12 | -0.04 | 0.38 | 0.59 | 1.56 | 1.65 | 1.58 | 0.47 | 0.01 | 0.19 | 2.164 | 0.369 | 23.20 | 14.7 |
| 6.3 | 3.95 | 4.59 | 5.28 | -0.13 | 0.83 | 0.73 | 1.61 | 2.61 | 1.77 | 0.04 | 0.45 | 0.26 | 2.194 | 0.455 | 29.05 | 15.5 |
| 6.4 | 4.32 | 5.52 | 5.81 | 0.08 | 0.72 | 0.88 | 1.48 | 2.28 | 2.59 | 0.05 | 0.29 | 0.60 | 2.328 | 0.455 | 29.50 | 17.1 |
| 6.5 | 4.85 | 5.18 | 5.98 | 0.21 | 0.73 | 1.17 | 1.84 | 3.24 | 3.20 | 0.17 | 0.18 | 0.92 | 2.382 | 0.579 | 38.17 | 18.7 |
| 6.6 | 5.47 | 4.77 | 7.21 | 0.01 | 1.46 | 0.84 | 3.28 | 3.50 | 6.59 | 0.68 | 0.88 | 1.92 | 2.563 | 0.869 | 58.15 | 22.9 |
| 6.7 | 4.80 | 4.88 | 3.35 | -0.37 | 0.68 | -0.04 | 5.33 | 6.02 | 6.80 | 0.24 | 2.00 | 1.97 | 2.427 | 1.246 | 84.60 | 26.4 |
| 6.8 | 3.03 | 1.76 | 2.71 | -0.09 | 0.25 | -0.58 | 6.22 | 5.48 | 5.53 | 0.05 | 1.38 | 1.17 | 2.093 | 1.373 | 94.59 | 26.6 |
| 6.9 | 1.83 | 0.83 | 1.78 | 0.21 | -0.59 | -0.96 | 4.33 | 4.16 | 4.91 | -0.38 | 1.75 | 0.39 | 1.759 | 1.271 | 88.86 | 24.0 |
| 7.0 | 0.17 | 0.68 | 0.07 | -0.13 | -1.27 | -0.76 | 3.87 | 3.63 | 4.43 | 0.24 | 0.71 | 0.01 | 1.466 | 1.357 | 96.28 | 26.4 |
| 7.1 | 0.08 | 0.60 | 0.15 | -0.74 | -0.98 | -0.70 | 2.63 | 2.41 | 2.61 | 0.06 | 0.87 | 0.19 | 1.192 | 1.069 | 76.94 | 20.5 |
| 7.2 | 0.54 | 0.80 | 0.19 | -0.04 | -1.00 | -0.19 | 2.27 | 2.44 | 2.25 | -0.49 | 0.55 | -0.36 | 1.202 | 0.966 | 70.49 | 17.8 |
| 7.3 | 1.03 | 1.12 | 1.04 | 0.29 | -0.89 | 0.06 | 1.65 | 1.99 | 1.85 | 0.06 | 0.25 | 0.08 | 1.260 | 0.725 | 53.66 | 12.6 |
| 7.4 | 1.64 | 1.68 | 1.42 | 0.03 | -0.87 | -0.02 | 1.45 | 1.66 | 1.90 | 0.00 | -0.04 | 0.20 | 1.393 | 0.599 | 44.95 | 9.6 |
| 7.5 | 1.48 | 1.41 | 1.10 | 0.03 | -0.61 | -0.15 | 1.74 | 2.19 | 2.03 | 0.08 | 0.01 | 0.19 | 1.364 | 0.728 | 55.36 | 11.5 |
| 7.6 | 1.55 | 1.37 | 1.33 | -0.06 | -0.67 | -0.09 | 1.57 | 1.65 | 1.62 | -0.01 | -0.08 | 0.14 | 1.334 | 0.604 | 46.56 | 9.0 |
| 7.7 | 1.59 | 1.22 | 1.28 | -0.17 | -0.38 | -0.12 | 1.52 | 1.77 | 1.67 | 0.00 | -0.29 | 0.13 | 1.325 | 0.624 | 48.72 | 8.7 |
| 7.8 | 1.72 | 1.41 | 1.35 | -0.23 | -0.30 | -0.08 | 1.32 | 1.42 | 1.30 | -0.13 | -0.17 | 0.16 | 1.324 | 0.508 | 40.13 | 6.6 |
| 7.9 | 2.02 | 1.88 | 1.91 | -0.01 | -0.30 | -0.05 | 1.25 | 1.18 | 1.09 | -0.14 | -0.17 | 0.20 | 1.449 | 0.406 | 32.47 | 5.9 |
| 8.0 | 1.93 | 1.84 | 1.95 | -0.07 | -0.20 | -0.05 | 1.47 | 1.58 | 1.37 | 0.02 | -0.22 | 0.28 | 1.469 | 0.501 | 40.60 | 7.4 |
| 8.1 | 1.90 | 1.76 | 1.83 | -0.02 | 0.01 | -0.15 | 1.32 | 1.40 | 1.37 | -0.10 | -0.15 | 0.21 | 1.433 | 0.476 | 39.08 | 6.8 |
| 8.2 | 1.92 | 1.81 | 1.94 | 0.05 | -0.05 | -0.30 | 1.61 | 1.52 | 1.43 | -0.04 | -0.06 | 0.24 | 1.469 | 0.517 | 42.95 | 7.9 |
| 8.3 | 1.70 | 1.90 | 1.74 | -0.04 | -0.12 | -0.10 | 1.44 | 1.46 | 1.31 | -0.18 | 0.04 | 0.10 | 1.423 | 0.493 | 41.51 | 7.0 |
| 8.4 | 1.97 | 2.06 | 2.01 | 0.09 | -0.14 | -0.23 | 1.29 | 1.39 | 1.10 | 0.03 | 0.00 | 0.03 | 1.483 | 0.424 | 36.13 | 6.6 |
| 8.5 | 1.96 | 1.94 | 2.24 | 0.02 | -0.15 | -0.28 | 1.28 | 1.79 | 1.50 | 0.08 | -0.02 | -0.05 | 1.515 | 0.502 | 43.21 | 7.9 |
| 8.6 | 1.79 | 1.64 | 2.12 | -0.12 | -0.01 | -0.04 | 1.30 | 1.36 | 1.31 | -0.02 | -0.04 | -0.05 | 1.435 | 0.460 | 40.11 | 6.6 |
| 8.7 | 2.00 | 1.83 | 2.10 | -0.17 | -0.03 | -0.09 | 1.26 | 1.26 | 1.47 | 0.02 | 0.05 | 0.03 | 1.477 | 0.450 | 39.71 | 6.8 |
| 8.8 | 1.92 | 2.03 | 2.06 | -0.10 | -0.09 | 0.03 | 1.49 | 1.44 | 1.44 | -0.16 | -0.01 | 0.03 | 1.497 | 0.487 | 43.41 | 7.5 |
| 8.9 | 1.80 | 1.75 | 1.89 | -0.11 | -0.08 | -0.14 | 1.18 | 1.37 | 1.21 | -0.21 | 0.04 | 0.09 | 1.417 | 0.442 | 39.89 | 6.2 |
| 9.0 | 2.07 | 1.82 | 2.16 | 0.02 | -0.05 | 0.03 | 1.09 | 1.37 | 1.47 | -0.10 | -0.06 | 0.09 | 1.487 | 0.441 | 40.20 | 6.8 |
| 9.1 | 1.97 | 1.72 | 2.00 | 0.09 | -0.05 | -0.12 | 1.39 | 1.38 | 1.27 | -0.06 | 0.04 | 0.10 | 1.454 | 0.463 | 42.70 | 6.8 |
| 9.2 | 2.10 | 1.89 | 2.08 | -0.04 | -0.05 | -0.01 | 1.12 | 1.14 | 1.19 | -0.06 | -0.06 | -0.03 | 1.475 | 0.390 | 36.39 | 6.0 |
| 9.3 | 2.04 | 1.90 | 2.13 | 0.02 | 0.01 | 0.02 | 1.53 | 1.40 | 1.47 | -0.10 | 0.05 | 0.10 | 1.504 | 0.488 | 46.01 | 7.6 |
| 9.4 | 2.06 | 1.97 | 2.05 | 0.00 | -0.07 | 0.00 | 1.17 | 1.17 | 1.33 | -0.14 | -0.01 | 0.04 | 1.482 | 0.413 | 39.34 | 6.4 |
| 9.5 | 2.12 | 1.96 | 2.08 | 0.10 | 0.05 | 0.03 | 1.28 | 1.26 | 1.36 | -0.05 | 0.03 | 0.10 | 1.497 | 0.434 | 41.74 | 6.8 |
| 9.6 | 2.09 | 2.00 | 2.22 | 0.06 | 0.04 | 0.02 | 1.35 | 1.28 | 1.36 | -0.15 | 0.07 | 0.10 | 1.515 | 0.438 | 42.66 | 7.0 |
| 9.7 | 2.29 | 1.90 | 2.32 | 0.08 | 0.02 | -0.05 | 1.19 | 1.21 | 1.29 | -0.01 | 0.08 | 0.15 | 1.527 | 0.402 | 39.51 | 6.8 |
| 9.8 | 2.17 | 2.04 | 2.33 | 0.03 | -0.02 | -0.07 | 1.43 | 1.21 | 1.41 | -0.04 | 0.16 | 0.08 | 1.540 | 0.438 | 43.54 | 7.3 |
| 9.9 | 2.00 | 2.00 | 2.16 | 0.05 | -0.08 | 0.01 | 1.49 | 1.26 | 1.44 | -0.03 | 0.07 | 0.07 | 1.506 | 0.463 | 46.48 | 7.3 |
| 10.0 | 2.10 | 2.20 | 2.22 | 0.03 | -0.07 | -0.03 | 1.34 | 1.23 | 1.43 | 0.04 | 0.03 | 0.11 | 1.537 | 0.433 | 43.91 | 7.2 |
| 10.1 | 2.09 | 2.14 | 2.11 | 0.04 | -0.08 | -0.08 | 1.39 | 1.47 | 1.47 | -0.08 | 0.03 | 0.21 | 1.529 | 0.473 | 48.38 | 7.7 |
| 10.2 | 2.10 | 2.08 | 2.17 | 0.05 | -0.06 | -0.04 | 1.50 | 1.39 | 1.53 | -0.06 | 0.13 | 0.03 | 1.533 | 0.481 | 49.68 | 7.8 |
| 10.3 | 2.14 | 2.07 | 2.15 | 0.03 | -0.05 | -0.09 | 1.35 | 1.45 | 1.31 | -0.04 | 0.07 | 0.08 | 1.524 | 0.449 | 46.85 | 7.3 |
| 10.4 | 2.11 | 2.18 | 2.21 | 0.12 | -0.08 | -0.11 | 1.40 | 1.30 | 1.42 | -0.09 | 0.01 | 0.06 | 1.537 | 0.446 | 47.05 | 7.4 |
| 10.5 | 2.06 | 2.13 | 2.21 | 0.15 | -0.08 | 0.00 | 1.34 | 1.32 | 1.46 | -0.04 | 0.03 | -0.01 | 1.528 | 0.450 | 47.86 | 7.3 |
| 10.6 | 2.22 | 2.16 | 2.24 | -0.02 | -0.09 | -0.09 | 1.34 | 1.40 | 1.48 | 0.02 | 0.08 | 0.07 | 1.553 | 0.453 | 48.64 | 7.6 |
| 10.7 | 2.18 | 2.09 | 2.18 | 0.05 | -0.10 | 0.05 | 1.54 | 1.50 | 1.62 | -0.02 | 0.03 | -0.01 | 1.550 | 0.502 | 54.44 | 8.2 |
| 10.8 | 2.04 | 2.16 | 2.22 | 0.04 | -0.04 | -0.03 | 1.54 | 1.44 | 1.43 | 0.02 | 0.04 | 0.08 | 1.538 | 0.478 | 52.33 | 7.8 |
| 10.9 | 2.16 | 2.16 | 2.23 | -0.01 | -0.12 | -0.01 | 1.52 | 1.71 | 1.68 | -0.01 | 0.06 | 0.01 | 1.568 | 0.523 | 57.76 | 8.7 |
| 11.0 | 1.98 | 2.07 | 2.13 | 0.04 | 0.00 | -0.09 | 1.60 | 1.50 | 1.55 | -0.01 | -0.05 | 0.04 | 1.523 | 0.509 | 56.73 | 8.1 |
| 11.1 | 2.00 | 2.02 | 2.11 | 0.03 | -0.08 | -0.06 | 1.62 | 1.67 | 1.72 | 0.00 | 0.02 | 0.10 | 1.529 | 0.546 | 61.43 | 8.7 |
| 11.2 | 1.99 | 1.95 | 2.09 | 0.03 | 0.03 | -0.08 | 1.54 | 1.71 | 1.74 | -0.05 | -0.02 | 0.03 | 1.519 | 0.547 | 62.08 | 8.6 |
| 11.3 | 1.99 | 1.87 | 2.08 | 0.06 | -0.05 | -0.01 | 1.45 | 1.52 | 1.53 | -0.01 | 0.06 | -0.01 | 1.494 | 0.502 | 57.47 | 7.7 |
| 11.4 | 2.01 | 1.91 | 1.98 | 0.07 | -0.07 | -0.04 | 1.65 | 1.50 | 1.68 | 0.05 | 0.05 | 0.10 | 1.501 | 0.536 | 61.90 | 8.2 |
| 11.5 | 1.83 | 1.86 | 2.08 | -0.05 | 0.01 | 0.01 | 1.73 | 1.65 | 1.55 | 0.03 | -0.01 | 0.03 | 1.491 | 0.550 | 64.10 | 8.4 |
| 11.6 | 1.78 | 1.91 | 1.97 | -0.01 | 0.00 | 0.01 | 1.53 | 1.56 | 1.53 | -0.08 | 0.02 | 0.03 | 1.470 | 0.523 | 61.52 | 7.8 |
| 11.7 | 1.85 | 2.02 | 2.17 | -0.05 | -0.03 | 0.03 | 1.50 | 1.54 | 1.62 | -0.10 | 0.02 | 0.13 | 1.510 | 0.515 | 61.06 | 8.0 |
| 11.8 | 1.93 | 1.95 | 2.04 | 0.03 | 0.01 | 0.00 | 1.46 | 1.59 | 1.76 | -0.09 | 0.01 | 0.13 | 1.502 | 0.534 | 63.87 | 8.2 |
| 11.9 | 1.88 | 1.92 | 1.94 | 0.06 | 0.08 | -0.04 | 1.51 | 1.59 | 1.70 | -0.03 | -0.02 | 0.09 | 1.485 | 0.538 | 64.89 | 8.1 |
| 12.0 | 1.88 | 1.91 | 1.97 | 0.08 | -0.03 | -0.10 | 1.49 | 1.52 | 1.64 | -0.01 | 0.05 | 0.16 | 1.482 | 0.523 | 63.67 | 7.9 |
| 12.1 | 1.91 | 1.83 | 2.02 | 0.07 | 0.04 | -0.13 | 1.49 | 1.66 | 1.46 | -0.03 | 0.13 | 0.12 | 1.479 | 0.519 | 63.62 | 7.8 |
| 12.2 | 1.83 | 1.79 | 1.91 | 0.10 | -0.04 | -0.10 | 1.51 | 1.66 | 1.77 | -0.07 | 0.09 | 0.10 | 1.469 | 0.561 | 69.33 | 8.4 |
| 12.3 | 1.92 | 1.79 | 1.89 | 0.07 | -0.12 | -0.17 | 1.74 | 1.60 | 1.65 | -0.05 | 0.10 | 0.02 | 1.477 | 0.564 | 70.25 | 8.5 |
| 12.4 | 1.83 | 1.89 | 1.92 | 0.02 | -0.01 | -0.06 | 1.64 | 1.56 | 1.52 | 0.00 | 0.01 | -0.02 | 1.472 | 0.534 | 67.15 | 8.0 |
| 12.5 | 1.84 | 1.71 | 1.96 | 0.09 | -0.04 | 0.03 | 1.62 | 1.67 | 1.63 | 0.00 | 0.07 | 0.04 | 1.466 | 0.559 | 70.86 | 8.3 |
| 12.6 | 1.72 | 1.71 | 1.96 | 0.08 | 0.03 | -0.04 | 1.59 | 1.45 | 1.52 | -0.02 | 0.09 | 0.03 | 1.440 | 0.527 | 67.25 | 7.6 |
| 12.7 | 1.74 | 1.81 | 2.04 | 0.10 | -0.09 | -0.10 | 1.49 | 1.48 | 1.56 | 0.04 | 0.10 | 0.06 | 1.459 | 0.517 | 66.58 | 7.6 |
| 12.8 | 1.87 | 1.91 | 2.00 | 0.07 | -0.12 | -0.07 | 1.54 | 1.55 | 1.74 | 0.06 | 0.05 | 0.02 | 1.490 | 0.540 | 70.04 | 8.2 |
| 12.9 | 1.71 | 1.70 | 1.83 | 0.00 | -0.09 | -0.06 | 1.53 | 1.60 | 1.81 | -0.06 | 0.05 | -0.09 | 1.440 | 0.572 | 74.78 | 8.3 |
| 13.0 | 1.84 | 1.84 | 1.99 | 0.08 | -0.10 | -0.02 | 1.48 | 1.55 | 1.68 | -0.04 | 0.05 | -0.02 | 1.474 | 0.532 | 70.14 | 7.9 |
| 13.1 | 1.72 | 1.84 | 1.98 | 0.07 | -0.12 | 0.04 | 1.50 | 1.41 | 1.57 | 0.00 | 0.01 | -0.01 | 1.453 | 0.514 | 68.30 | 7.5 |
| 13.2 | 1.78 | 1.83 | 1.91 | 0.08 | -0.10 | 0.02 | 1.47 | 1.55 | 1.66 | 0.05 | -0.02 | 0.08 | 1.458 | 0.536 | 71.66 | 7.8 |
| 13.3 | 1.71 | 1.83 | 1.95 | 0.09 | -0.08 | -0.03 | 1.49 | 1.62 | 1.60 | -0.04 | -0.02 | 0.04 | 1.457 | 0.539 | 72.59 | 7.9 |
| 13.4 | 1.82 | 1.72 | 2.07 | 0.09 | -0.06 | 0.00 | 1.42 | 1.45 | 1.59 | 0.02 | -0.03 | 0.09 | 1.460 | 0.509 | 69.19 | 7.5 |
| 13.5 | 1.82 | 1.86 | 2.05 | 0.08 | 0.02 | -0.05 | 1.44 | 1.48 | 1.79 | 0.03 | 0.01 | 0.04 | 1.480 | 0.530 | 72.54 | 7.9 |
| 13.6 | 1.82 | 1.81 | 1.81 | 0.13 | 0.00 | 0.00 | 1.53 | 1.59 | 1.78 | 0.01 | 0.03 | 0.06 | 1.459 | 0.559 | 77.12 | 8.3 |
| 13.7 | 1.85 | 1.89 | 2.02 | 0.03 | -0.09 | -0.01 | 1.33 | 1.50 | 1.55 | 0.02 | 0.05 | 0.07 | 1.471 | 0.497 | 68.94 | 7.4 |
| 13.8 | 1.95 | 1.97 | 2.09 | 0.12 | -0.08 | 0.04 | 1.55 | 1.65 | 1.84 | 0.07 | -0.03 | 0.07 | 1.519 | 0.553 | 77.39 | 8.7 |
| 14.0 | 2.01 | 2.05 | 2.12 | 0.08 | -0.07 | -0.03 | 1.55 | 1.68 | 1.71 | -0.01 | -0.01 | 0.08 | 1.533 | 0.537 | 76.20 | 8.6 |
| 14.5 | 2.05 | 1.90 | 2.04 | 0.00 | -0.22 | -0.06 | 1.75 | 1.74 | 2.03 | 0.06 | -0.05 | 0.16 | 1.535 | 0.600 | 88.23 | 9.6 |
| 15.0 | 2.22 | 2.26 | 1.92 | 0.00 | -0.18 | -0.29 | 2.47 | 2.14 | 2.77 | 0.23 | -0.43 | -0.16 | 1.641 | 0.749 | 113.92 | 12.9 |
| 15.5 | 1.31 | 0.70 | 1.37 | 0.32 | 0.36 | 0.43 | 2.27 | 2.22 | 2.41 | -0.24 | 0.08 | -0.07 | 1.358 | 0.846 | 132.97 | 14.3 |
| 16.0 | 1.18 | 1.18 | 1.04 | 0.03 | 0.19 | 0.20 | 2.34 | 2.35 | 2.55 | -0.01 | 0.03 | 0.21 | 1.378 | 0.875 | 141.98 | 14.2 |
| 16.5 | 1.20 | 0.98 | 0.70 | 0.03 | 0.28 | -0.16 | 2.32 | 2.08 | 2.18 | 0.00 | 0.19 | 0.00 | 1.296 | 0.847 | 141.61 | 13.8 |
| 17.0 | 0.77 | 0.64 | 0.50 | -0.12 | 0.08 | 0.08 | 2.37 | 2.44 | 2.10 | 0.20 | 0.13 | 0.09 | 1.230 | 0.936 | 161.34 | 16.0 |
| 17.5 | 0.53 | 0.72 | 0.63 | -0.01 | 0.10 | 0.02 | 2.08 | 2.09 | 2.04 | 0.04 | 0.18 | 0.13 | 1.181 | 0.877 | 155.52 | 14.5 |
| 18.0 | 0.40 | 0.33 | 0.42 | -0.05 | 0.04 | -0.01 | 1.94 | 2.05 | 2.00 | -0.05 | 0.12 | 0.00 | 1.100 | 0.909 | 165.86 | 16.0 |
| 18.5 | 0.22 | 0.22 | 0.27 | -0.09 | -0.01 | -0.04 | 1.78 | 1.82 | 1.86 | -0.03 | 0.31 | 0.08 | 1.018 | 0.894 | 167.64 | 16.4 |
| 19.0 | 0.15 | 0.04 | 0.00 | 0.03 | -0.15 | -0.08 | 1.74 | 1.66 | 1.77 | -0.03 | 0.27 | 0.08 | 0.945 | 0.912 | 175.58 | 18.0 |
| 19.5 | 0.07 | 0.07 | 0.09 | -0.03 | -0.13 | -0.10 | 1.46 | 1.47 | 1.62 | -0.06 | 0.12 | 0.15 | 0.893 | 0.850 | 167.97 | 17.0 |
| 20.0 | 0.10 | 0.13 | 0.12 | -0.02 | -0.10 | -0.11 | 1.22 | 1.20 | 1.28 | -0.02 | 0.06 | 0.03 | 0.822 | 0.750 | 151.98 | 15.3 |
| 20.5 | 0.25 | 0.20 | 0.22 | -0.05 | -0.14 | -0.12 | 1.19 | 1.19 | 1.16 | 0.00 | 0.05 | -0.04 | 0.843 | 0.699 | 145.21 | 13.4 |
| 21.0 | 0.29 | 0.26 | 0.12 | -0.01 | -0.11 | -0.02 | 1.08 | 1.04 | 1.16 | 0.00 | -0.01 | 0.01 | 0.817 | 0.670 | 142.61 | 13.0 |
| 21.5 | 0.31 | 0.30 | 0.17 | -0.02 | -0.02 | -0.01 | 1.00 | 1.06 | 1.19 | 0.01 | -0.01 | -0.03 | 0.829 | 0.651 | 141.96 | 12.0 |
| 22.0 | 0.40 | 0.36 | 0.24 | -0.01 | -0.02 | -0.02 | 1.05 | 0.93 | 1.09 | -0.01 | 0.00 | -0.03 | 0.839 | 0.609 | 135.86 | 10.6 |
| 22.5 | 0.28 | 0.35 | 0.26 | -0.02 | -0.03 | 0.02 | 1.01 | 0.97 | 1.06 | 0.04 | 0.02 | 0.08 | 0.822 | 0.617 | 140.69 | 11.1 |
| 23.0 | 0.28 | 0.34 | 0.22 | -0.01 | -0.07 | -0.02 | 1.02 | 1.03 | 0.92 | -0.02 | 0.06 | 0.05 | 0.808 | 0.611 | 142.52 | 11.3 |
| 23.5 | 0.20 | 0.17 | 0.11 | -0.02 | -0.06 | -0.06 | 0.97 | 1.01 | 0.97 | -0.04 | -0.01 | 0.02 | 0.760 | 0.646 | 153.92 | 13.6 |
| 24.0 | 0.16 | 0.21 | 0.10 | 0.00 | -0.11 | -0.08 | 0.89 | 0.98 | 0.97 | -0.07 | 0.06 | 0.07 | 0.746 | 0.633 | 153.99 | 13.5 |
| 24.5 | 0.13 | 0.01 | -0.01 | -0.01 | -0.04 | -0.04 | 0.74 | 0.83 | 0.81 | -0.01 | 0.03 | 0.01 | 0.648 | 0.613 | 152.26 | 16.2 |
| 25.0 | 0.07 | 0.02 | 0.05 | 0.00 | -0.05 | -0.10 | 0.73 | 0.78 | 0.74 | -0.02 | 0.03 | 0.02 | 0.629 | 0.594 | 150.46 | 16.4 |

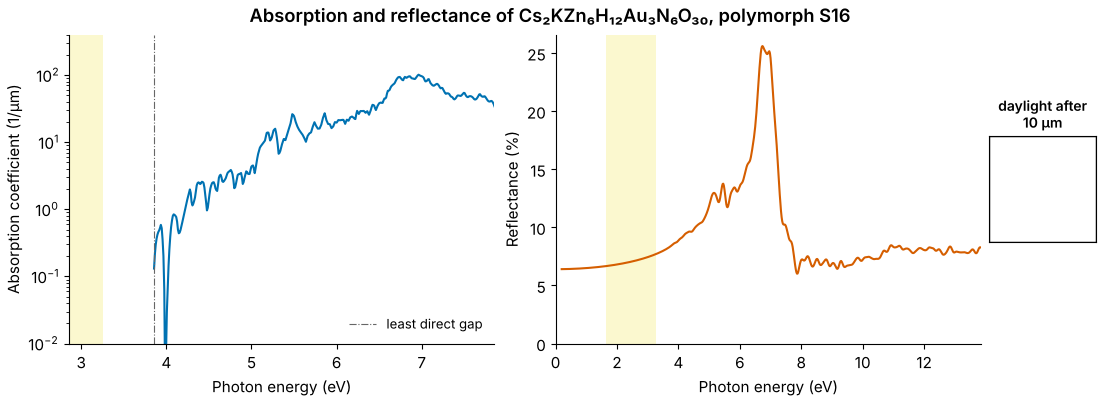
The absorption coefficient of the mean permittivity (left), and the reflectance face on as a mean over polarisations, smoothed by 0.05 eV (middle), moved up by 1.08 eV to HSE06's gap. Yellow marks the visible range. The square is the colour of daylight after 10 µm of the crystal, with no loss to reflection.

Daylight that has passed 10 µm of the crystal has the CIELAB coordinates L* 100, a* 0, b* 0, which is colourless. With no shift it has L* 100, a* -11, b* 22, which is yellow-green. Daylight and the eye are the CIE's standards, D65 and the observer of 1931. Excitons, which are left out, absorb below the gap, and so could colour it.

These are the most prominent peaks of the mean ε₂ between bands below 14 eV, after smoothing by 0.1 eV. The shares are those of the transitions within 0.25 eV of each, by the shells on which they start and end.

| Energy (eV) | ε₂ | Largest shares |
| --- | --- | --- |
| 6.76 | 5.18 | O p → O p 31%, O p → N p 24% and Au d → O p 8% |

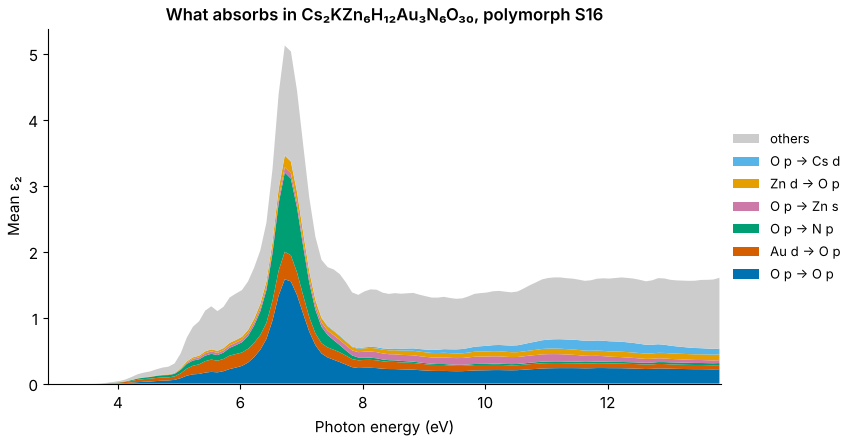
The mean ε₂, moved up by 1.08 eV to HSE06's gap, smoothed by 0.1 eV and split by the shells on which its transitions start and end. The shares are those at the coarser mesh's points, by the states' weights in the atoms' spheres.

#### Energy loss and films

A fast electron loses energy in proportion to −Im(1/ε), which peaks at a plasmon, where ε₁ passes through zero. A peak at which ε₁ stays far from zero comes from transitions between bands, and the main plasmon can lie above the range shown. Local fields, which are left out, move such peaks, and transitions above 30 eV count here only by their static part. The curve is highest near the end of its range, and isn't reliable there, since local fields can damp such a rise strongly and the calculated bands are running out.

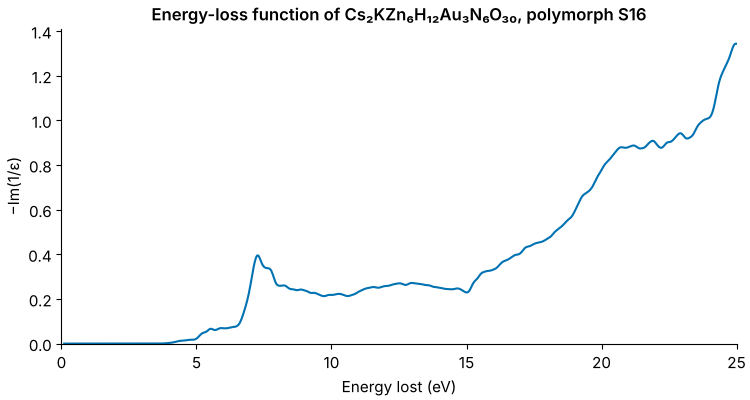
The loss function of the mean permittivity, as fast electrons would see it at small angles, moved up by 1.08 eV to HSE06's gap, smoothed by 0.1 eV.

| Peak (eV) | −Im(1/ε) | ε₁ there | ε₂ there |
| --- | --- | --- | --- |
| 7.26 | 0.40 | 0.71 | 1.84 |

A free-standing film of thickness d passes the share |(1 − r²) e^(iδ) / (1 − r² e^(2iδ))|² of the light, with r = (√ε − 1)/(√ε + 1) and δ = 2π √ε d/λ. The table gives it in %, for the mean permittivity.

| Wavelength (nm) | 50 nm | 200 nm | 1000 nm |
| --- | --- | --- | --- |
| 193 | 11.7 | 0.1 | 0.0 |
| 248 | 69.1 | 31.1 | 1.0 |
| 355 | 72.6 | 99.9 | 98.3 |
| 405 | 74.9 | 83.7 | 79.0 |
| 486 | 79.0 | 76.3 | 96.5 |
| 589 | 83.5 | 93.1 | 90.6 |
| 656 | 85.8 | 99.6 | 90.9 |
| 1064 | 93.6 | 80.1 | 92.8 |
| 1550 | 96.8 | 77.9 | 92.9 |
| 2500 | 98.7 | 85.9 | 81.4 |

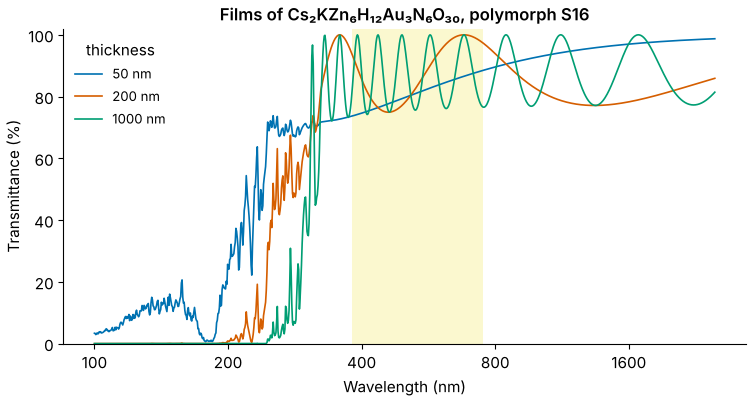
The transmittance of free-standing films of fine grains, with their interference fringes, moved up by 1.08 eV to HSE06's gap. Yellow marks the visible range.

#### Refractive index

Under the gap the principal indices are the roots of the tensor's eigenvalues, and the birefringence is the greatest less the least. The lattice's part, which lowers the index in the infrared, is left out.

| Wavelength (nm) | Least | Middle | Greatest | Mean | Birefringence |
| --- | --- | --- | --- | --- | --- |
| 355 | 1.714 | 1.788 | 1.857 | 1.786 | 0.143 |
| 405 | 1.686 | 1.754 | 1.820 | 1.754 | 0.134 |
| 486 | 1.663 | 1.726 | 1.790 | 1.726 | 0.126 |
| 589 | 1.649 | 1.708 | 1.770 | 1.709 | 0.121 |
| 656 | 1.643 | 1.701 | 1.763 | 1.702 | 0.119 |
| 1064 | 1.630 | 1.685 | 1.744 | 1.686 | 0.115 |
| 1550 | 1.625 | 1.680 | 1.739 | 1.681 | 0.114 |
| 2500 | 1.623 | 1.677 | 1.736 | 1.679 | 0.113 |
| 5000 | 1.622 | 1.676 | 1.735 | 1.677 | 0.113 |

The Abbe number is (n₅₈₉ − 1)/(n₄₈₆ − n₆₅₆) = 0.7090/0.02399 = 30. Infrared phonons and excitons, which are missing, would both lower it.

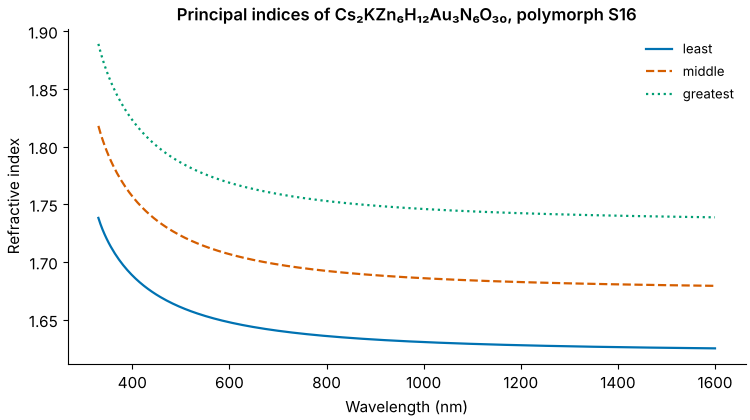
The three principal refractive indices where the crystal doesn't absorb by direct transitions, moved up by 1.08 eV to HSE06's gap. The lattice's part is left out.

Up to 2.89 eV the mean permittivity fits Sellmeier's form n² = 1.8589 + 0.9557 λ²/(λ² − 0.03535), with λ in µm, and misses by 7.6e-05 as a root mean square. From it come the group index, n − λ dn/dλ, and the dispersion of the group velocity, λ³/(2πc²) d²n/dλ². The lattice's part, which turns the dispersion negative in the infrared, is left out.

| Wavelength (nm) | Index | Group index | Dispersion (fs²/mm) |
| --- | --- | --- | --- |
| 486 | 1.727 | 1.842 | 359 |
| 589 | 1.710 | 1.780 | 251 |
| 656 | 1.703 | 1.758 | 211 |
| 1064 | 1.687 | 1.706 | 111 |
| 1550 | 1.682 | 1.691 | 72 |
| 2500 | 1.679 | 1.683 | 44 |

#### Excitons

The gap is indirect, so this is the exciton between the two band edges, and not the one that light makes directly. The band structure's run gave the edges' curvatures along x, y and z, as inverse masses in units of the free electron's: 0.546, 0.031, 0.016 for holes and 0.115, 0.079, 0.000 for electrons. Their means are 0.198 and 0.065, so the reduced mass is μ = 1/(0.198 + 0.065) = 3.812. With the electronic permittivity ε = 2.81, the hydrogen model binds an exciton by 13.606 eV × μ/ε² = 6547 meV, at a radius of 0.529 Å × ε/μ = 0.4 Å. That radius is under 8 Å, the least at which the model is trusted here, so the number only says that the exciton is tightly bound.

#### As a solar absorber

A film of thickness d with a mirror behind it absorbs the share 1 − exp(−2αd) of each energy in the standard spectrum AM1.5G (ASTM G173, 1000 W/m²), which gives its short-circuit current J. Its dark current is taken as the emission of a perfect absorber with its gap of 3.8545 eV, without spin–orbit coupling, at 300 K: J₀ = 2πq (kT)³ (x² + 2x + 2) exp(−x)/(h³c²) = 1.09e-58 mA/cm², with q the electron's charge and x the gap over kT. So a weak edge lowers the current, and isn't allowed to raise the open-circuit voltage, V = kT ln(J/J₀ + 1)/q. The efficiency is the greatest power on the diode's curve, J × V × the fill factor, over the sunlight's. All the sunlight above the gap would give 0.0 mA/cm² and 0.2%, which is Shockley and Queisser's limit. Defects, reflection and transport are left out.

| Thickness (nm) | J (mA/cm²) | Share of the light above the gap (%) | V (V) | Fill factor | Efficiency (%) |
| --- | --- | --- | --- | --- | --- |
| 50 | 0.00 | 3 | 3.284 | 0.954 | 0.0 |
| 100 | 0.00 | 6 | 3.301 | 0.954 | 0.0 |
| 200 | 0.01 | 12 | 3.318 | 0.955 | 0.0 |
| 500 | 0.01 | 27 | 3.338 | 0.955 | 0.0 |
| 1000 | 0.02 | 45 | 3.352 | 0.955 | 0.1 |
| 2000 | 0.03 | 66 | 3.361 | 0.955 | 0.1 |
| 5000 | 0.04 | 84 | 3.368 | 0.955 | 0.1 |

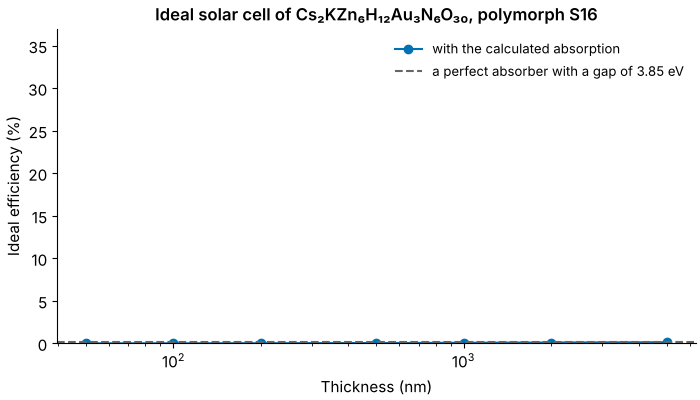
An ideal solar cell's efficiency against the film's thickness, with two passes of the light and a perfect absorber's dark current.

#### Error bars

Each value was found again from the coarser mesh's spectrum, and with the gap raised by its own error bar. Its error bar is the root of the sum of the two changes' squares. That covers the sampling of the Brillouin zone alone, and not along a₃, where both meshes have the same count. The last column has each value with r²SCAN+rVV10's own gap, and so shows how much it hangs on the functional. Neither covers excitons, local fields or the lattice's motion.

|  | Finer mesh | Coarser mesh | Gap raised by its error bar | ± | With no shift |
| --- | --- | --- | --- | --- | --- |
| Mean electronic permittivity after the shift | 2.814 | 2.812 | 2.814 | 0.003 | 3.041 |
| Least principal permittivity | 2.630 | 2.628 | 2.630 | 0.002 | 2.822 |
| Greatest principal permittivity | 3.007 | 3.003 | 3.007 | 0.004 | 3.265 |
| Mean index at 589 nm | 1.7090 | 1.7082 | 1.7088 | 0.0007 | 1.7974 |
| Birefringence at 589 nm without local fields | 0.1213 | 0.1204 | 0.1213 | 0.0009 | 0.1426 |
| Abbe number | 29.6 | 29.4 | 29.6 | 0.1 | 17.0 |
| Energy at which absorption first reaches 1 per µm (eV) | 4.221 | 4.057 | 4.223 | 0.164 | 3.169 |
| Absorption 0.5 eV above the least direct gap (1/µm) | 2.21 | 2.04 | 2.27 | 0.18 | 1.73 |
| Absorption 1 eV above the least direct gap (1/µm) | 3.35 | 4.39 | 3.30 | 1.04 | 2.50 |
| Ideal solar efficiency of a 500 nm film (%) | 0.04 | 0.05 | 0.04 | 0.01 | 3.32 |
| Ideal solar efficiency of a 2 µm film (%) | 0.10 | 0.11 | 0.10 | 0.01 | 5.63 |
| Solar limit of a perfect absorber with the same gap (%) | 0.16 | 0.16 | 0.15 | 0.00 | 7.46 |
| Reflectance at 589 nm (%) | 6.85 | 6.84 | 6.85 | 0.01 | 8.13 |

The error bar of HSE06's gaps is the 0.0022 eV between its two meshes, and covers the mesh alone.

#### Limits

The shift rests on HSE06. Another hybrid can give another gap, which the error bars don't cover.

The exciton's radius is too small for the hydrogen model, so its binding is only a rough size.

Local fields differ between the axes, so they can change the birefringence by far more than its error bar here. A self-consistent response to a field includes them, and this spectrum doesn't.



Further known sources of error: the limited number of empty bands.

## Carrier masses of Cs2KZn6H12Au3N6O30 (S16)

The bands are VASP's, in r²SCAN, with a Hubbard U where the polymorph has one.

The values are those of state S16, which stands for the polymorph.

### The bands

The cell, in Å, is the one relaxed in r²SCAN+rVV10, with 60 atoms. Tensors below are in its Cartesian frame, directions in square brackets are the nearest short multiples of its vectors, within 8°, and k-points are fractions of its reciprocal vectors.

```
    8.2849     0.0067     0.0019
    4.0145     8.1223     0.0112
    0.8821     2.6450    11.0553
```

The density was found in r²SCAN without spin–orbit coupling, in VASP, with plane waves to 500 eV on a 4×4×3 mesh. rVV10, which serves the forces, is left out.

VASP printed these iterations, with the energy, its change and the residuals:

```
       N       E                     dE             d eps       ncg     rms          rms(c)
DAV:   1    -0.597525586733E+03   -0.59753E+03   -0.10295E+01 20368   0.289E+01    0.554E+00
DAV:   2    -0.597342852742E+03    0.18273E+00   -0.15004E+00 21688   0.221E+01    0.443E+00
DAV:   3    -0.597350564751E+03   -0.77120E-02   -0.20088E-01 23920   0.428E+00    0.296E+00
DAV:   4    -0.597350892719E+03   -0.32797E-03   -0.42824E-02 22448   0.388E+00    0.253E-01
DAV:   5    -0.597350163310E+03    0.72941E-03   -0.14402E-02 21328   0.235E+00    0.184E-01
DAV:   6    -0.597350486690E+03   -0.32338E-03   -0.41383E-03 21128   0.481E-01    0.150E-01
DAV:   7    -0.597350452763E+03    0.33927E-04   -0.71087E-04 13416   0.473E-01    0.657E-02
DAV:   8    -0.597350408595E+03    0.44168E-04   -0.18719E-04 10808   0.300E-01    0.152E-02
DAV:   9    -0.597350400770E+03    0.78253E-05   -0.75434E-05  9784   0.125E-01
   1 F= -.59735040E+03 E0= -.59735040E+03  d E =-.734931E-18
```

Transport needs the bands' slopes within a few kT of each edge, which a uniform mesh smooths over where a valley is narrow. So the levels were found on a 6×6×4 mesh. No band bends sharply enough near an edge to need a finer spacing there. The mesh has 76 distinct k-points. 10 valence and 8 conduction bands come within 1.2 eV of the edges, and BoltzTraP2 fitted each by a Fourier series that reaches 87 Å in real space. The density, the levels and the fit took 8788 s on 16 CPUs (AMD EPYC).

These are the levels in eV that VASP returned at those k-points, beginning with the nearest to either edge. V1 is the highest valence level and C1 the lowest conduction level.

| k | V3 | V2 | V1 | C1 | C2 | C3 |
| --- | --- | --- | --- | --- | --- | --- |
| (0, 0.5, 0) | 0.9803 | 1.2048 | 1.5345 | 4.3056 | 4.5075 | 4.6512 |
| (0, 0.5, 0.5) | 0.9812 | 1.2032 | 1.5361 | 4.3062 | 4.5091 | 4.6802 |
| (0, 0.5, 0.25) | 0.9807 | 1.2040 | 1.5353 | 4.3059 | 4.5084 | 4.6654 |
| (0, 0.333, 0.5) | 0.9615 | 1.2446 | 1.5351 | 4.3120 | 4.5173 | 4.6697 |
| (0, 0.333, 0.25) | 0.9614 | 1.2446 | 1.5350 | 4.3116 | 4.5178 | 4.6704 |
| (0, 0.333, −0.25) | 0.9598 | 1.2445 | 1.5341 | 4.3119 | 4.5164 | 4.6364 |
| (0, 0.333, 0) | 0.9597 | 1.2446 | 1.5339 | 4.3116 | 4.5170 | 4.6334 |
| (0, 0.167, 0.25) | 0.9275 | 1.3170 | 1.5313 | 4.3274 | 4.5364 | 4.5766 |
| (0.167, −0.333, −0.25) | 0.9639 | 1.2064 | 1.5057 | 4.3106 | 4.5021 | 4.6671 |
| (0, 0.167, 0.5) | 0.9282 | 1.3175 | 1.5310 | 4.3292 | 4.5311 | 4.5737 |
| (0, 0.167, 0) | 0.9257 | 1.3162 | 1.5308 | 4.3274 | 4.5374 | 4.5514 |
| (0, 0.167, −0.25) | 0.9263 | 1.3167 | 1.5305 | 4.3290 | 4.5287 | 4.5553 |
| (0.167, −0.333, 0) | 0.9632 | 1.2056 | 1.5044 | 4.3114 | 4.5010 | 4.6541 |
| (0.167, 0.5, −0.25) | 0.9765 | 1.1976 | 1.5077 | 4.3136 | 4.5109 | 4.6468 |
| (0.167, −0.333, 0.5) | 0.9636 | 1.2062 | 1.5061 | 4.3136 | 4.5010 | 4.6743 |
| (0, 0, 0) | 0.9203 | 1.3498 | 1.5278 | 4.3404 | 4.4885 | 4.5534 |
| (0, 0, 0.25) | 0.9212 | 1.3507 | 1.5276 | 4.3428 | 4.4926 | 4.5516 |
| (0.167, −0.333, 0.25) | 0.9628 | 1.2054 | 1.5049 | 4.3143 | 4.4998 | 4.6615 |
| (0, 0, 0.5) | 0.9222 | 1.3516 | 1.5274 | 4.3452 | 4.4953 | 4.5508 |
| (0.167, 0.5, 0.5) | 0.9771 | 1.1964 | 1.5083 | 4.3150 | 4.5119 | 4.6740 |
| (0.167, 0.5, 0) | 0.9766 | 1.1974 | 1.5070 | 4.3152 | 4.5075 | 4.6396 |
| (0.167, −0.167, 0) | 0.9338 | 1.2595 | 1.5023 | 4.3162 | 4.5077 | 4.6550 |
| (0.167, 0.5, 0.25) | 0.9770 | 1.1962 | 1.5077 | 4.3166 | 4.5089 | 4.6660 |
| (0.167, −0.167, −0.25) | 0.9356 | 1.2609 | 1.5036 | 4.3169 | 4.5053 | 4.6765 |
| (0.167, −0.167, 0.25) | 0.9350 | 1.2602 | 1.5024 | 4.3200 | 4.5056 | 4.6461 |
| (0.167, −0.167, 0.5) | 0.9368 | 1.2615 | 1.5037 | 4.3207 | 4.5034 | 4.6625 |
| (0.333, −0.333, −0.25) | 0.9484 | 1.1394 | 1.4630 | 4.3222 | 4.4967 | 4.6509 |
| (0.333, −0.333, 0) | 0.9488 | 1.1368 | 1.4622 | 4.3235 | 4.4933 | 4.6469 |
| (0.333, −0.167, 0) | 0.9386 | 1.1578 | 1.4620 | 4.3238 | 4.4840 | 4.6574 |
| (0.333, −0.167, −0.25) | 0.9401 | 1.1604 | 1.4633 | 4.3246 | 4.4845 | 4.6623 |
| (0.333, −0.333, 0.5) | 0.9479 | 1.1398 | 1.4633 | 4.3252 | 4.4964 | 4.6643 |
| (0.333, 0.5, −0.25) | 0.9644 | 1.1493 | 1.4601 | 4.3259 | 4.5119 | 4.6364 |
| (0.333, 0.5, 0.5) | 0.9657 | 1.1493 | 1.4603 | 4.3263 | 4.5161 | 4.6529 |
| (0.333, −0.333, 0.25) | 0.9479 | 1.1371 | 1.4625 | 4.3264 | 4.4929 | 4.6610 |
| (0.333, 0, 0) | 0.9408 | 1.1856 | 1.4640 | 4.3265 | 4.4871 | 4.6652 |
| (0.167, 0.333, 0.5) | 0.9523 | 1.2514 | 1.5046 | 4.3267 | 4.5280 | 4.6284 |
| (0.333, 0.5, 0) | 0.9644 | 1.1473 | 1.4600 | 4.3271 | 4.5073 | 4.6388 |
| (0.167, 0.333, −0.25) | 0.9506 | 1.2515 | 1.5042 | 4.3272 | 4.5177 | 4.6070 |
| (0.167, 0.333, 0.25) | 0.9521 | 1.2511 | 1.5046 | 4.3273 | 4.5259 | 4.6358 |
| (0.333, 0.5, 0.25) | 0.9653 | 1.1472 | 1.4601 | 4.3273 | 4.5115 | 4.6574 |
| (0.167, 0, 0) | 0.9268 | 1.3060 | 1.5006 | 4.3276 | 4.5097 | 4.6146 |
| (0.167, 0.333, 0) | 0.9505 | 1.2511 | 1.5041 | 4.3278 | 4.5152 | 4.6109 |
| (0.333, −0.167, 0.25) | 0.9397 | 1.1591 | 1.4627 | 4.3281 | 4.4832 | 4.6600 |
| (0.5, 0.5, 0.5) | 0.9674 | 1.1011 | 1.4416 | 4.3283 | 4.5184 | 4.6433 |
| (0.5, 0.333, 0.25) | 0.9689 | 1.0966 | 1.4466 | 4.3284 | 4.5049 | 4.6447 |
| (0.5, 0.5, 0) | 0.9631 | 1.0961 | 1.4421 | 4.3286 | 4.5098 | 4.6442 |
| (0.5, 0.5, 0.25) | 0.9652 | 1.0986 | 1.4418 | 4.3286 | 4.5138 | 4.6435 |
| (0.5, 0.333, 0) | 0.9683 | 1.0935 | 1.4462 | 4.3289 | 4.4993 | 4.6483 |
| (0.333, −0.167, 0.5) | 0.9413 | 1.1618 | 1.4640 | 4.3290 | 4.4838 | 4.6645 |
| (0.333, 0, −0.25) | 0.9424 | 1.1875 | 1.4650 | 4.3294 | 4.4848 | 4.6676 |
| (0.5, 0.167, 0) | 0.9725 | 1.0893 | 1.4512 | 4.3300 | 4.4817 | 4.6548 |
| (0.167, 0, −0.25) | 0.9277 | 1.3070 | 1.5012 | 4.3302 | 4.5024 | 4.6203 |
| (0.333, 0.167, 0) | 0.9482 | 1.1978 | 1.4627 | 4.3302 | 4.4967 | 4.6641 |
| (0.5, 0.333, 0.5) | 0.9716 | 1.0986 | 1.4463 | 4.3304 | 4.5049 | 4.6518 |
| (0.333, 0, 0.25) | 0.9428 | 1.1871 | 1.4648 | 4.3305 | 4.4881 | 4.6598 |
| (0.5, 0, 0) | 0.9683 | 1.0873 | 1.4518 | 4.3307 | 4.4739 | 4.6576 |
| (0.333, 0.333, 0.25) | 0.9548 | 1.1825 | 1.4584 | 4.3310 | 4.5173 | 4.6457 |
| (0.5, 0.333, −0.25) | 0.9709 | 1.0956 | 1.4459 | 4.3310 | 4.4991 | 4.6568 |
| (0.5, 0.167, 0.25) | 0.9730 | 1.0927 | 1.4523 | 4.3311 | 4.4847 | 4.6546 |
| (0.333, 0.333, 0) | 0.9531 | 1.1816 | 1.4583 | 4.3313 | 4.5073 | 4.6474 |
| (0.167, 0, 0.25) | 0.9283 | 1.3070 | 1.5005 | 4.3319 | 4.5120 | 4.5998 |
| (0.333, 0.167, 0.25) | 0.9501 | 1.1991 | 1.4631 | 4.3322 | 4.5026 | 4.6520 |
| (0.333, 0.333, 0.5) | 0.9556 | 1.1841 | 1.4581 | 4.3325 | 4.5171 | 4.6397 |
| (0.333, 0.333, −0.25) | 0.9538 | 1.1833 | 1.4579 | 4.3332 | 4.5065 | 4.6405 |
| (0.333, 0, 0.5) | 0.9444 | 1.1890 | 1.4658 | 4.3334 | 4.4857 | 4.6617 |
| (0.5, 0.167, −0.25) | 0.9747 | 1.0916 | 1.4517 | 4.3337 | 4.4807 | 4.6603 |
| (0.5, 0, 0.25) | 0.9697 | 1.0904 | 1.4530 | 4.3339 | 4.4743 | 4.6591 |
| (0.333, 0.167, −0.25) | 0.9494 | 1.1993 | 1.4628 | 4.3341 | 4.4925 | 4.6618 |
| (0.167, 0, 0.5) | 0.9293 | 1.3080 | 1.5011 | 4.3347 | 4.5040 | 4.6067 |
| (0.5, 0.167, 0.5) | 0.9752 | 1.0949 | 1.4526 | 4.3348 | 4.4837 | 4.6593 |
| (0.333, 0.167, 0.5) | 0.9514 | 1.2006 | 1.4632 | 4.3361 | 4.4985 | 4.6499 |
| (0.167, 0.167, 0) | 0.9275 | 1.3046 | 1.4994 | 4.3369 | 4.4999 | 4.5995 |
| (0.5, 0, 0.5) | 0.9711 | 1.0934 | 1.4541 | 4.3372 | 4.4747 | 4.6603 |
| (0.167, 0.167, 0.25) | 0.9294 | 1.3055 | 1.4994 | 4.3381 | 4.5182 | 4.5904 |
| (0.167, 0.167, −0.25) | 0.9279 | 1.3054 | 1.4993 | 4.3402 | 4.4932 | 4.5933 |
| (0.167, 0.167, 0.5) | 0.9298 | 1.3062 | 1.4993 | 4.3410 | 4.5103 | 4.5858 |

BoltzTraP2 returned 1.5361 eV for the valence band's top and 4.3056 eV for the conduction band's bottom. Their difference is a gap of 2.770 eV, against 2.779 eV in the run that relaxed the cell, which had rVV10 and other settings. A semilocal gap is too narrow, and a hybrid functional widens it by mixing in exact exchange. In separate runs in our DFT code, the dielectric-dependent hybrid of r²SCAN made this state's gap 3.090 eV wider than r²SCAN did, so for transport the two sides were moved that much further apart. That matters only for carriers that heat excites across it, and leaves the masses as they are.

A series can swing between its points, so 28 further k-points beside the edges were calculated and kept out of the fit:

| k | V1 calculated | V1 fitted | C1 calculated | C1 fitted |
| --- | --- | --- | --- | --- |
| (−0.012, 0.326, 0.007) | 1.5336 | 1.5335 | 4.3113 | 4.3113 |
| (−0.009, 0.352, −0.039) | 1.5338 | 1.5338 | 4.3098 | 4.3099 |
| (0.032, 0.286, −0.024) | 1.5322 | 1.5320 | 4.3183 | 4.3184 |
| (0.059, 0.371, −0.102) | 1.5306 | 1.5305 | 4.3133 | 4.3134 |
| (−0.012, 0.326, 0.257) | 1.5347 | 1.5347 | 4.3113 | 4.3113 |
| (−0.009, 0.352, 0.211) | 1.5348 | 1.5348 | 4.3098 | 4.3098 |
| (0.032, 0.286, 0.226) | 1.5330 | 1.5329 | 4.3183 | 4.3181 |
| (0.059, 0.371, 0.148) | 1.5312 | 1.5311 | 4.3139 | 4.3139 |
| (−0.012, 0.326, −0.493) | 1.5347 | 1.5347 | 4.3119 | 4.3119 |
| (−0.009, 0.352, 0.461) | 1.5352 | 1.5353 | 4.3103 | 4.3103 |
| (0.032, 0.286, 0.476) | 1.5330 | 1.5330 | 4.3183 | 4.3183 |
| (0.059, 0.371, 0.398) | 1.5319 | 1.5318 | 4.3136 | 4.3136 |
| (−0.012, 0.493, 0.007) | 1.5343 | 1.5343 | 4.3056 | 4.3056 |
| (−0.009, −0.481, −0.039) | 1.5345 | 1.5345 | 4.3058 | 4.3058 |
| (0.032, 0.453, −0.024) | 1.5335 | 1.5335 | 4.3071 | 4.3071 |
| (0.059, −0.462, −0.102) | 1.5306 | 1.5305 | 4.3060 | 4.3061 |
| (−0.012, 0.493, 0.257) | 1.5352 | 1.5352 | 4.3058 | 4.3058 |
| (−0.009, −0.481, 0.211) | 1.5350 | 1.5350 | 4.3059 | 4.3059 |
| (0.032, 0.453, 0.226) | 1.5343 | 1.5343 | 4.3076 | 4.3077 |
| (0.059, −0.462, 0.148) | 1.5306 | 1.5305 | 4.3071 | 4.3072 |
| (−0.012, 0.493, −0.493) | 1.5359 | 1.5359 | 4.3062 | 4.3062 |
| (−0.009, −0.481, 0.461) | 1.5360 | 1.5360 | 4.3063 | 4.3063 |
| (0.032, 0.453, 0.476) | 1.5350 | 1.5350 | 4.3076 | 4.3076 |
| (0.059, −0.462, 0.398) | 1.5318 | 1.5317 | 4.3075 | 4.3075 |
| (0.155, −0.341, −0.243) | 1.5091 | 1.5090 | 4.3099 | 4.3099 |
| (0.158, −0.315, −0.289) | 1.5080 | 1.5080 | 4.3109 | 4.3109 |
| (0.199, −0.38, −0.274) | 1.4974 | 1.4976 | 4.3127 | 4.3127 |
| (0.226, −0.295, −0.352) | 1.4886 | 1.4889 | 4.3160 | 4.3160 |

Over all the bands, weighted by how near each level is to its edge, the root mean square miss is 0.5 meV. The series doesn't overshoot the calculated edges.

### Valleys and band edges

A valley is a minimum of a band's distance from the gap. Minima with a barrier of under 15 meV between them count as one valley, which is placed at a point of symmetry if it holds one, and its depth is that of its lowest point. These lie within 0.3 eV of their edge. Copies are those that symmetry makes, less any that are joined in that way, and more copies or bands hold more carriers at the same energy.

| Carriers | k | Depth (eV) | Copies | Bands |
| --- | --- | --- | --- | --- |
| holes | (0, 0.5, 0.5) | 0.000 | 1 | 1 |
| holes | (0, 0, 0.5) | 0.184 | 1 | 1 |
| electrons | (0, 0.5, 0) | 0.000 | 1 | 1 |
| electrons | (0.5, 0, 0) | 0.168 | 1 | 1 |
| electrons | (0, 0, 0.5) | 0.236 | 1 | 1 |

The highest valence band is 0.09 eV wide among the calculated points, and the lowest conduction band 0.04 eV.

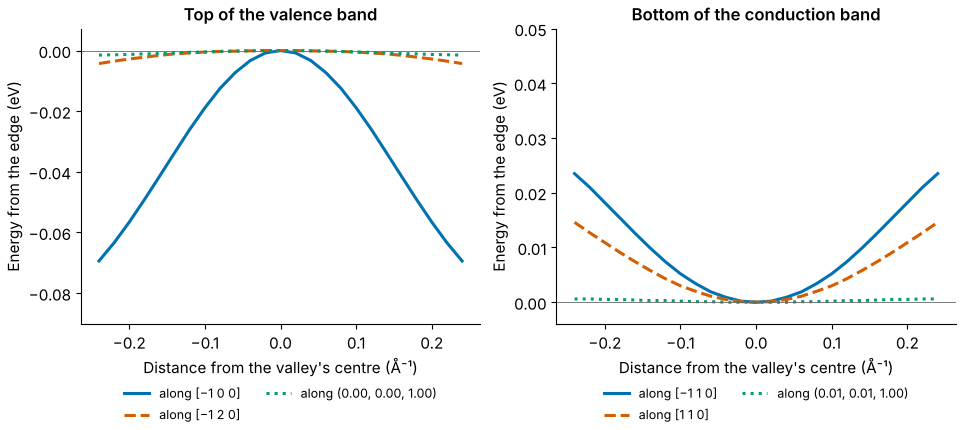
The interpolated bands of Cs2KZn6H12Au3N6O30 (S16) near each edge, in r²SCAN, along the three principal axes of that side's conductivity. Thick lines are the band at the edge, and thin ones any of the next three that come into view. The two panels have their own scales.

The band at the holes' edge, in eV from that edge, through k = (0, 0.5, 0.5):

| Distance (Å⁻¹) | Along [−1 0 0] | Along [−1 2 0] | Along (0.00, 0.00, 1.00) |
| --- | --- | --- | --- |
| −0.24 | −0.0694 | −0.0043 | −0.0015 |
| −0.22 | −0.0634 | −0.0035 | −0.0014 |
| −0.20 | −0.0566 | −0.0028 | −0.0013 |
| −0.18 | −0.0492 | −0.0022 | −0.0011 |
| −0.16 | −0.0415 | −0.0016 | −0.0010 |
| −0.14 | −0.0337 | −0.0011 | −0.0008 |
| −0.12 | −0.0260 | −0.0008 | −0.0006 |
| −0.10 | −0.0189 | −0.0005 | −0.0005 |
| −0.08 | −0.0125 | −0.0003 | −0.0003 |
| −0.06 | −0.0073 | −0.0002 | −0.0002 |
| −0.04 | −0.0033 | −0.0001 | −0.0001 |
| −0.02 | −0.0008 | 0.0000 | 0.0000 |
| 0.00 | 0.0000 | 0.0000 | 0.0000 |
| 0.02 | −0.0008 | 0.0000 | 0.0000 |
| 0.04 | −0.0033 | −0.0001 | −0.0001 |
| 0.06 | −0.0073 | −0.0002 | −0.0002 |
| 0.08 | −0.0125 | −0.0003 | −0.0003 |
| 0.10 | −0.0189 | −0.0005 | −0.0005 |
| 0.12 | −0.0260 | −0.0008 | −0.0006 |
| 0.14 | −0.0337 | −0.0011 | −0.0008 |
| 0.16 | −0.0415 | −0.0016 | −0.0010 |
| 0.18 | −0.0492 | −0.0022 | −0.0011 |
| 0.20 | −0.0566 | −0.0028 | −0.0013 |
| 0.22 | −0.0634 | −0.0035 | −0.0014 |
| 0.24 | −0.0694 | −0.0043 | −0.0015 |

Its rise is its mean move away from the gap at ±0.04 Å⁻¹, and a parabola has m/mₑ = 3.81 eV Å² × k² over that rise. These masses are the fitted series' at this one point, and the next section's average over all the warm carriers.

| Along | Rise (meV) | Mass (mₑ) |
| --- | --- | --- |
| [−1 0 0] | 3.30 | 1.8 |
| [−1 2 0] | 0.10 | flat |
| (0.00, 0.00, 1.00) | 0.10 | flat |

The band at the electrons' edge, in eV from that edge, through k = (0, 0.5, 0):

| Distance (Å⁻¹) | Along [−1 1 0] | Along [1 1 0] | Along (0.01, 0.01, 1.00) |
| --- | --- | --- | --- |
| −0.24 | 0.0235 | 0.0146 | 0.0006 |
| −0.22 | 0.0210 | 0.0127 | 0.0006 |
| −0.20 | 0.0182 | 0.0109 | 0.0005 |
| −0.18 | 0.0154 | 0.0091 | 0.0005 |
| −0.16 | 0.0126 | 0.0074 | 0.0004 |
| −0.14 | 0.0099 | 0.0058 | 0.0003 |
| −0.12 | 0.0074 | 0.0043 | 0.0003 |
| −0.10 | 0.0052 | 0.0030 | 0.0002 |
| −0.08 | 0.0034 | 0.0020 | 0.0001 |
| −0.06 | 0.0019 | 0.0011 | 0.0001 |
| −0.04 | 0.0009 | 0.0005 | 0.0000 |
| −0.02 | 0.0002 | 0.0001 | 0.0000 |
| 0.00 | 0.0000 | 0.0000 | 0.0000 |
| 0.02 | 0.0002 | 0.0001 | 0.0000 |
| 0.04 | 0.0009 | 0.0005 | 0.0000 |
| 0.06 | 0.0019 | 0.0011 | 0.0001 |
| 0.08 | 0.0034 | 0.0020 | 0.0001 |
| 0.10 | 0.0052 | 0.0030 | 0.0002 |
| 0.12 | 0.0074 | 0.0043 | 0.0003 |
| 0.14 | 0.0099 | 0.0058 | 0.0003 |
| 0.16 | 0.0126 | 0.0074 | 0.0004 |
| 0.18 | 0.0154 | 0.0091 | 0.0005 |
| 0.20 | 0.0182 | 0.0109 | 0.0005 |
| 0.22 | 0.0210 | 0.0127 | 0.0006 |
| 0.24 | 0.0235 | 0.0146 | 0.0006 |

Its rises and masses are found in the same way. A rise that is smaller than the fit's miss gives only a rough mass.

| Along | Rise (meV) | Mass (mₑ) |
| --- | --- | --- |
| [−1 1 0] | 0.90 | 6.8 |
| [1 1 0] | 0.50 | 12 |
| (0.01, 0.01, 1.00) | 0.00 | flat |

### Effective masses

The mass that counts for conduction averages over every valley and band that the carriers occupy. With one time τ between collisions, σ = ne²τ/m, so the calculated σ/τ and n give the tensor 1/m without any knowledge of τ.

For holes at 300 K, BoltzTraP2 returned these densities and conductivities, with σ/τ in 10¹⁶ S/(m s):

| Fermi level into the band (eV) | Holes per cm³ | xx | xy | xz | yy | yz | zz |
| --- | --- | --- | --- | --- | --- | --- | --- |
| −0.280 | 1.40×10¹⁶ | 0.0121 | 0.0000 | 0.0000 | 0.0001 | 0.0000 | 0.0000 |
| −0.260 | 3.02×10¹⁶ | 0.0263 | 0.0000 | 0.0000 | 0.0003 | 0.0000 | 0.0000 |
| −0.240 | 6.56×10¹⁶ | 0.0570 | 0.0000 | 0.0000 | 0.0006 | 0.0000 | 0.0000 |
| −0.220 | 1.42×10¹⁷ | 0.1235 | 0.0000 | 0.0000 | 0.0012 | 0.0000 | 0.0001 |
| −0.200 | 3.08×10¹⁷ | 0.2677 | 0.0001 | 0.0001 | 0.0027 | 0.0000 | 0.0001 |
| −0.180 | 6.67×10¹⁷ | 0.5800 | 0.0002 | 0.0002 | 0.0059 | 0.0000 | 0.0002 |
| −0.160 | 1.45×10¹⁸ | 1.2562 | 0.0004 | 0.0003 | 0.0127 | 0.0000 | 0.0005 |
| −0.140 | 3.13×10¹⁸ | 2.7178 | 0.0009 | 0.0007 | 0.0274 | −0.0001 | 0.0011 |
| −0.120 | 6.77×10¹⁸ | 5.8670 | 0.0019 | 0.0016 | 0.0591 | −0.0001 | 0.0024 |
| −0.100 | 1.46×10¹⁹ | 12.6052 | 0.0039 | 0.0034 | 0.1266 | −0.0003 | 0.0052 |
| −0.080 | 3.12×10¹⁹ | 26.8097 | 0.0075 | 0.0073 | 0.2677 | −0.0005 | 0.0109 |
| −0.060 | 6.57×10¹⁹ | 55.8339 | 0.0123 | 0.0153 | 0.5509 | −0.0009 | 0.0223 |

Between those rows, the 1.0×10¹⁷ holes per cm³ of a net doping of 10¹⁷ have this σ/τ, in the same unit:

```
    0.086919     0.000029     0.000024
    0.000029     0.000877    -0.000002
    0.000024    -0.000002     0.000036
```

Dividing by ne²/mₑ = 0.2818, also in that unit, gives 1/m in 1/mₑ:

```
    0.30845     0.00010     0.00008
    0.00010     0.00311    -0.00001
    0.00008    -0.00001     0.00013
```

Its principal masses are 3.2 along [1 0 0], over 30 along [−1 2 0] and over 30 along (0.00, 0.00, 1.00). The conductivity mass of grains side by side is their harmonic mean, 9.62 mₑ. The Fermi level lies 0.229 eV from the edge, inside the gap, where one parabolic band of free electrons would hold 3.56×10¹⁵ per cm³. The density-of-states mass is therefore (1.00×10¹⁷/3.56×10¹⁵)^(2/3) = 9.25 mₑ.

With four different tenths of the k-points left out of the fit, though never the two at the edges, the conductivity mass is 9.674, 9.628, 9.670 and 9.667. Its largest change, 0.049 mₑ, is taken as the error from the sampling.

For electrons at 300 K, BoltzTraP2 returned these densities and conductivities, with σ/τ in 10¹⁶ S/(m s):

| Fermi level into the band (eV) | Electrons per cm³ | xx | xy | xz | yy | yz | zz |
| --- | --- | --- | --- | --- | --- | --- | --- |
| −0.300 | 1.17×10¹⁶ | 0.0005 | −0.0002 | 0.0000 | 0.0007 | 0.0000 | 0.0000 |
| −0.280 | 2.54×10¹⁶ | 0.0012 | −0.0004 | 0.0000 | 0.0015 | 0.0000 | 0.0001 |
| −0.260 | 5.50×10¹⁶ | 0.0025 | −0.0008 | 0.0000 | 0.0033 | 0.0000 | 0.0002 |
| −0.240 | 1.19×10¹⁷ | 0.0054 | −0.0018 | 0.0000 | 0.0072 | −0.0001 | 0.0005 |
| −0.220 | 2.58×10¹⁷ | 0.0118 | −0.0040 | −0.0001 | 0.0156 | −0.0001 | 0.0010 |
| −0.200 | 5.60×10¹⁷ | 0.0255 | −0.0086 | −0.0002 | 0.0338 | −0.0003 | 0.0022 |
| −0.180 | 1.21×10¹⁸ | 0.0553 | −0.0187 | −0.0004 | 0.0732 | −0.0006 | 0.0048 |
| −0.160 | 2.63×10¹⁸ | 0.1198 | −0.0405 | −0.0009 | 0.1584 | −0.0013 | 0.0103 |
| −0.140 | 5.69×10¹⁸ | 0.2589 | −0.0875 | −0.0020 | 0.3426 | −0.0028 | 0.0223 |
| −0.120 | 1.23×10¹⁹ | 0.5578 | −0.1886 | −0.0043 | 0.7386 | −0.0061 | 0.0481 |
| −0.100 | 2.65×10¹⁹ | 1.1936 | −0.4039 | −0.0092 | 1.5829 | −0.0132 | 0.1031 |
| −0.080 | 5.67×10¹⁹ | 2.5167 | −0.8530 | −0.0197 | 3.3481 | −0.0280 | 0.2187 |

Between those rows, the 1.0×10¹⁷ electrons per cm³ of a net doping of 10¹⁷ have this σ/τ, in the same unit:

```
    0.004561    -0.001542    -0.000035
   -0.001542     0.006033    -0.000050
   -0.000035    -0.000050     0.000392
```

Dividing by ne²/mₑ = 0.2818, also in that unit, gives 1/m in 1/mₑ:

```
    0.01619    -0.00547    -0.00012
   -0.00547     0.02141    -0.00018
   -0.00012    -0.00018     0.00139
```

Its principal masses are over 30 along [−1 1 0], over 30 along [1 1 0] and over 30 along (0.01, 0.01, 1.00). The conductivity mass of grains side by side is their harmonic mean, 77.0 mₑ, which says only that the band is flat and its carriers are localised. The Fermi level lies 0.245 eV from the edge, inside the gap, where one parabolic band of free electrons would hold 1.96×10¹⁵ per cm³. The density-of-states mass is therefore (1.00×10¹⁷/1.96×10¹⁵)^(2/3) = 13.8 mₑ.

With four different tenths of the k-points left out of the fit, though never the two at the edges, the conductivity mass is 76.80, 77.12, 77.63 and 77.25. Its largest change, 0.68 mₑ, is taken as the error from the sampling. BoltzTraP2's four fits and sums, for both carriers, took 12 s on 4 CPUs (AMD EPYC).

Hotter carriers reach further from the edge, where a band is no longer a parabola and other valleys begin:

| Carriers | T (K) | Lightest | Middle | Heaviest | Conductivity mass | Density-of-states mass |
| --- | --- | --- | --- | --- | --- | --- |
| holes | 300 | 3.24 | over 30 | over 30 | 9.62 | 9.25 |
| holes | 600 | 5.78 | over 30 | over 30 | 16.9 | 6.59 |
| holes | 900 | 8.03 | over 30 | over 30 | 22.6 | 5.24 |
| electrons | 300 | over 30 | over 30 | over 30 | over 30 | 13.8 |
| electrons | 600 | over 30 | over 30 | over 30 | over 30 | 8.93 |
| electrons | 900 | over 30 | over 30 | over 30 | over 30 | 6.85 |

### The undoped crystal

A band holds carriers as N = 2(m kT/2πħ²)^(3/2) levels at its edge would, with m the density-of-states mass above. Heat then excites nᵢ = √(N_c N_v) exp(−E_g/2kT) of each kind. The gap is 2.770 + 3.090 = 5.860 eV, with the correction from the dielectric-dependent hybrid of r²SCAN, and is kept at its value for atoms at rest. Hybrids differ in how much exact exchange they mix in, and so in the gap. In the calculation of this polymorph's optics, HSE06 widens it by 3.854 − 2.778 = 1.076 eV. That would multiply nᵢ at 300 K by exp((3.090 − 1.076) eV/2kT), which is about 8.3×10¹⁶, and shows how uncertain nᵢ is.

| T (K) | N_c (per cm³) | N_v (per cm³) | E_g/2kT | nᵢ (per cm³) | Fermi level above the valence top (eV) |
| --- | --- | --- | --- | --- | --- |
| 300 | 1.28×10²¹ | 7.06×10²⁰ | 113.33 | 5.76×10⁻²⁹ | 2.922 |
| 600 | 1.90×10²¹ | 1.20×10²¹ | 56.66 | 3.71×10⁻⁴ | 2.918 |
| 900 | 2.34×10²¹ | 1.57×10²¹ | 37.78 | 75200 | 2.914 |

### Limits

A mass's error bar is its largest change when a tenth of the k-points is left out of the fit. That covers the sampling alone, and not the functional or the model. Spin–orbit coupling is left out of S16, though heavy elements make up much of a band edge in the run that relaxed the cell, so that side's mass is uncertain. No Boltzmann mobility is given for holes. The holes' conductivity mass is over 3 electron masses, so they would go only about an atomic spacing between collisions, and band transport doesn't describe them. No Boltzmann mobility is given for electrons. The electrons' conductivity mass is over 3 electron masses, so they would go only about an atomic spacing between collisions, and band transport doesn't describe them. Whether the crystal can be doped is a question for its defects.

## Thermoelectric transport in Cs2KZn6H12Au3N6O30 (S16)

The bands are VASP's, in r²SCAN, with a Hubbard U where the polymorph has one.

The values are those of state S16, which stands for the polymorph. The bands, and any rates of scattering, are those of the calculation of the carriers.

### From the bands alone

The Seebeck coefficient S is the mean entropy that a carrier takes with it, over its charge. It depends on how the time between collisions changes with energy, and not on its size, so with few carriers, all of one kind, the bands nearly settle it. Rigid bands are filled to each doping. Two simple models show how much it hangs on the scattering: one time for all carriers, and a rate in proportion to the density of states, as sound waves give. σ/τ is the conductivity for each second of that one time. A mean S is tr(σS)/tr σ, in which each direction counts by its conductivity, so off-diagonal terms can put it outside the three entries shown. The second model's rate can turn the sign of S, which is that model's doing and no prediction. Where heat excites about as many carriers as the doping gives, electrons and holes cancel in S, which then hangs on the gap and on the ratio of their times.

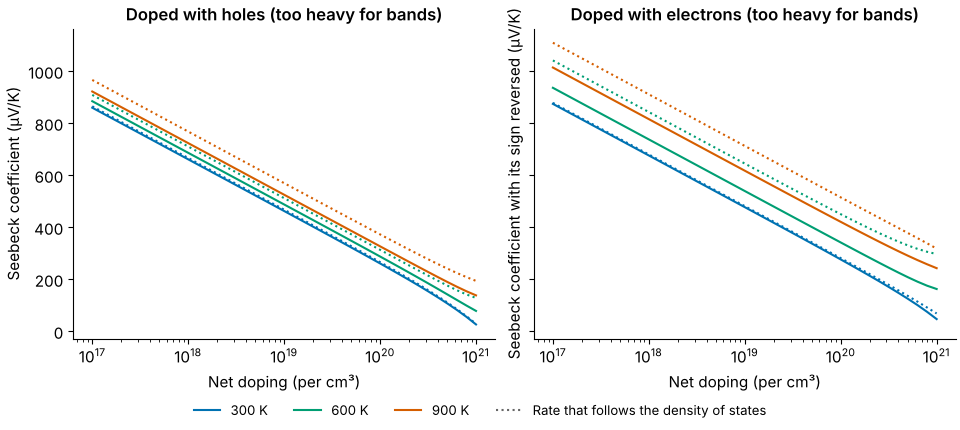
The Seebeck coefficient of Cs2KZn6H12Au3N6O30 (S16) from its bands alone, for grains side by side. Solid lines give every carrier the same time between collisions, and dotted ones a rate of scattering in proportion to the density of states. Where the carriers are too heavy for bands, the values are only formal.

With holes, which are too heavy for band transport, so that these are formal values, BoltzTraP2's sums give the following, with S in μV/K:

| T (K) | Net doping per cm³ | Fermi level into the band (eV) | S xx | S yy | S zz | Mean S | Mean S in the second model | σ/τ (S/(m s)) |
| --- | --- | --- | --- | --- | --- | --- | --- | --- |
| 300 | 10¹⁷ | −0.229 | +860 | +857 | +833 | +860 | +865 | 2.93×10¹⁴ |
| 300 | 3×10¹⁷ | −0.201 | +765 | +763 | +739 | +765 | +770 | 8.78×10¹⁴ |
| 300 | 10¹⁸ | −0.170 | +661 | +659 | +635 | +661 | +667 | 2.93×10¹⁵ |
| 300 | 3×10¹⁸ | −0.141 | +567 | +564 | +540 | +567 | +572 | 8.77×10¹⁵ |
| 300 | 10¹⁹ | −0.110 | +463 | +461 | +436 | +463 | +468 | 2.92×10¹⁶ |
| 300 | 3×10¹⁹ | −0.081 | +367 | +366 | +342 | +367 | +372 | 8.69×10¹⁶ |
| 300 | 10²⁰ | −0.048 | +261 | +264 | +237 | +261 | +266 | 2.82×10¹⁷ |
| 300 | 3×10²⁰ | −0.016 | +159 | +174 | +142 | +159 | +164 | 7.81×10¹⁷ |
| 300 | 10²¹ | +0.034 | +26 | +123 | +38 | +26 | +29 | 1.74×10¹⁸ |
| 600 | 10¹⁷ | −0.486 | +880 | +1095 | +874 | +885 | +909 | 1.66×10¹⁴ |
| 600 | 3×10¹⁷ | −0.429 | +785 | +1000 | +779 | +790 | +814 | 4.99×10¹⁴ |
| 600 | 10¹⁸ | −0.367 | +681 | +896 | +675 | +686 | +710 | 1.66×10¹⁵ |
| 600 | 3×10¹⁸ | −0.310 | +587 | +802 | +581 | +592 | +616 | 4.99×10¹⁵ |
| 600 | 10¹⁹ | −0.247 | +483 | +698 | +477 | +488 | +512 | 1.66×10¹⁶ |
| 600 | 3×10¹⁹ | −0.190 | +388 | +604 | +382 | +393 | +417 | 4.94×10¹⁶ |
| 600 | 10²⁰ | −0.126 | +282 | +504 | +277 | +288 | +313 | 1.60×10¹⁷ |
| 600 | 3×10²⁰ | −0.064 | +183 | +417 | +180 | +189 | +219 | 4.43×10¹⁷ |
| 600 | 10²¹ | +0.020 | +66 | +329 | +66 | +78 | +128 | 1.06×10¹⁸ |
| 900 | 10¹⁷ | −0.749 | +911 | +1095 | +914 | +922 | +966 | 1.25×10¹⁴ |
| 900 | 3×10¹⁷ | −0.664 | +816 | +1000 | +819 | +827 | +872 | 3.74×10¹⁴ |
| 900 | 10¹⁸ | −0.570 | +712 | +897 | +715 | +724 | +768 | 1.25×10¹⁵ |
| 900 | 3×10¹⁸ | −0.485 | +618 | +802 | +620 | +629 | +673 | 3.73×10¹⁵ |
| 900 | 10¹⁹ | −0.392 | +514 | +698 | +517 | +525 | +570 | 1.24×10¹⁶ |
| 900 | 3×10¹⁹ | −0.306 | +419 | +603 | +422 | +430 | +475 | 3.71×10¹⁶ |
| 900 | 10²⁰ | −0.210 | +315 | +499 | +318 | +327 | +373 | 1.21×10¹⁷ |
| 900 | 3×10²⁰ | −0.118 | +220 | +401 | +225 | +233 | +281 | 3.43×10¹⁷ |
| 900 | 10²¹ | +0.001 | +121 | +281 | +131 | +138 | +194 | 9.44×10¹⁷ |

With four different tenths of the k-points left out of the fit, the mean S at 300 K and 10¹⁹ holes per cm³ is +462.5, +462.6, +462.8 and +462.8.

With electrons, which are too heavy for band transport, so that these are formal values, BoltzTraP2's sums give the following, with S in μV/K:

| T (K) | Net doping per cm³ | Fermi level into the band (eV) | S xx | S yy | S zz | Mean S | Mean S in the second model | σ/τ (S/(m s)) |
| --- | --- | --- | --- | --- | --- | --- | --- | --- |
| 300 | 10¹⁷ | −0.245 | −867 | −879 | −889 | −875 | −878 | 3.66×10¹³ |
| 300 | 3×10¹⁷ | −0.216 | −772 | −785 | −794 | −780 | −784 | 1.10×10¹⁴ |
| 300 | 10¹⁸ | −0.185 | −669 | −681 | −690 | −676 | −680 | 3.66×10¹⁴ |
| 300 | 3×10¹⁸ | −0.157 | −574 | −586 | −596 | −581 | −585 | 1.10×10¹⁵ |
| 300 | 10¹⁹ | −0.125 | −470 | −482 | −492 | −477 | −481 | 3.65×10¹⁵ |
| 300 | 3×10¹⁹ | −0.097 | −375 | −387 | −396 | −382 | −386 | 1.08×10¹⁶ |
| 300 | 10²⁰ | −0.065 | −269 | −281 | −291 | −276 | −282 | 3.51×10¹⁶ |
| 300 | 3×10²⁰ | −0.034 | −168 | −181 | −190 | −176 | −184 | 9.61×10¹⁶ |
| 300 | 10²¹ | +0.007 | −39 | −52 | −60 | −47 | −69 | 2.21×10¹⁷ |
| 600 | 10¹⁷ | −0.509 | −940 | −932 | −960 | −936 | −1041 | 2.06×10¹³ |
| 600 | 3×10¹⁷ | −0.452 | −846 | −837 | −865 | −842 | −947 | 6.17×10¹³ |
| 600 | 10¹⁸ | −0.390 | −742 | −734 | −761 | −738 | −843 | 2.05×10¹⁴ |
| 600 | 3×10¹⁸ | −0.333 | −647 | −639 | −666 | −643 | −748 | 6.16×10¹⁴ |
| 600 | 10¹⁹ | −0.271 | −543 | −535 | −563 | −539 | −645 | 2.05×10¹⁵ |
| 600 | 3×10¹⁹ | −0.214 | −449 | −440 | −468 | −445 | −551 | 6.11×10¹⁵ |
| 600 | 10²⁰ | −0.150 | −346 | −337 | −365 | −342 | −450 | 2.00×10¹⁶ |
| 600 | 3×10²⁰ | −0.089 | −255 | −243 | −274 | −249 | −365 | 5.67×10¹⁶ |
| 600 | 10²¹ | −0.011 | −175 | −151 | −191 | −163 | −297 | 1.56×10¹⁷ |
| 900 | 10¹⁷ | −0.780 | −1026 | −998 | −1062 | −1014 | −1110 | 1.93×10¹³ |
| 900 | 3×10¹⁷ | −0.695 | −931 | −904 | −967 | −920 | −1015 | 5.80×10¹³ |
| 900 | 10¹⁸ | −0.602 | −827 | −800 | −863 | −816 | −911 | 1.93×10¹⁴ |
| 900 | 3×10¹⁸ | −0.516 | −733 | −705 | −769 | −721 | −816 | 5.80×10¹⁴ |
| 900 | 10¹⁹ | −0.423 | −629 | −602 | −665 | −618 | −713 | 1.93×10¹⁵ |
| 900 | 3×10¹⁹ | −0.337 | −535 | −507 | −571 | −523 | −618 | 5.79×10¹⁵ |
| 900 | 10²⁰ | −0.242 | −433 | −405 | −469 | −421 | −515 | 1.92×10¹⁶ |
| 900 | 3×10²⁰ | −0.152 | −343 | −313 | −379 | −330 | −421 | 5.67×10¹⁶ |
| 900 | 10²¹ | −0.040 | −256 | −224 | −292 | −243 | −318 | 1.85×10¹⁷ |

With four different tenths of the k-points left out of the fit, the mean S at 300 K and 10¹⁹ electrons per cm³ is −477.2, −477.3, −477.2 and −477.1.

### Limits

The error bar on a Seebeck coefficient from the bands alone is its largest change when a tenth of the k-points is left out of the fit. That covers the sampling alone, and not the functional or the model. Spin–orbit coupling is left out of S16, though heavy elements make up much of a band edge in the run that relaxed the cell, so that side's mass is uncertain. No power factor is given for holes. The holes' conductivity mass is over 3 electron masses, so they would go only about an atomic spacing between collisions, and band transport doesn't describe them. No power factor is given for electrons. The electrons' conductivity mass is over 3 electron masses, so they would go only about an atomic spacing between collisions, and band transport doesn't describe them. The holes are so heavy that they may hop, and the Seebeck coefficient of a band then doesn't apply. The electrons are so heavy that they may hop, and the Seebeck coefficient of a band then doesn't apply. The bands are taken as rigid, and as they are at 0 K. Whether the crystal can be doped so far, or survives these temperatures, isn't decided here.
